# Simulated properties of NaZn2AsSe, polymorph S233

The nominal charges in NaZn2AsSe are Na +1, Zn +2, As -3 and Se -2. A structure search gave the polymorphs and their orderings their names. “The learned potential” is the interatomic potential of that search. PET-MAD and PET-OMat are open learned potentials, and are named wherever they're used. Our DFT code, like VASP, is a plane-wave DFT code. These logs supplement a report on the compound, whose other calculations supply the inputs that aren't derived here.

S233, an ordered state, as relaxed in r²SCAN+rVV10 with no U, in fractional coordinates:
P63mc; a 4.091, b 4.091, c 14.615, α 90.0, β 90.0, γ 120.0
Na 2b 0.667 0.333 0.309
Zn 2a 0.000 0.000 0.498
Zn 2b 0.667 0.333 0.661
As 2a 0.000 0.000 0.666
Se 2b 0.667 0.333 0.932
Na has 6 As/Se at 2.97–3.15 Å; Zn has 3 or 4 As/Se at 2.36–2.55 Å.
By those neighbours, the Na polyhedra share edges with one another and form sheets; the Zn polyhedra share corners with one another and form sheets. All the bonds between cations and anions together form a three-dimensional network.

A calculation below may use another cell or other axes, or relax the structure again.

## Charges and bonding of NaZn2AsSe in polymorph S233

It is one ordered structure, in space group P63mc.

Bader's analysis divides space at the surfaces across which the electron density has no gradient, so that each nucleus has a basin. The basins were found in the density of all electrons, rebuilt from the projector-augmented waves, with the weights of Yu and Trinkle in critic2. The smooth valence density was then added up in them, since a grid can't resolve the cusps at the nuclei.

The cell has 10 atoms, and these vectors in Å, which fix the axes x, y and z and all fractional coordinates: a₁ = (4.0911, 0.0000, 0.0000); a₂ = (-2.0456, 3.5430, 0.0000); a₃ = (0.0000, 0.0000, 14.6154). The density is that of r²SCAN+rVV10 in VASP at 600 eV, on a 7×7×2 mesh of k-points, and is tabulated on a grid of 72×72×250 points.

```
       N       E                     dE             d eps       ncg     rms          rms(c)
DAV:   1    -0.104302439777E+03   -0.10430E+03   -0.27245E+00  2856   0.173E+01    0.165E+00
DAV:   2    -0.104246633321E+03    0.55806E-01   -0.48812E-01  2912   0.176E+01    0.563E-01
DAV:   3    -0.104247469870E+03   -0.83655E-03   -0.52468E-02  3064   0.693E+00    0.288E-01
DAV:   4    -0.104246828103E+03    0.64177E-03   -0.13202E-02  3088   0.385E+00    0.110E-01
DAV:   5    -0.104246739114E+03    0.88990E-04   -0.23977E-03  3472   0.154E+00    0.663E-02
DAV:   6    -0.104246433621E+03    0.30549E-03   -0.57349E-04  3384   0.946E-01    0.180E-02
DAV:   7    -0.104246373852E+03    0.59769E-04   -0.27703E-04  2736   0.443E-01    0.900E-03
DAV:   8    -0.104246349588E+03    0.24264E-04   -0.32599E-05  2432   0.978E-02    0.417E-03
DAV:   9    -0.104246330838E+03    0.18750E-04   -0.32020E-06  1416   0.615E-02    0.143E-03
DAV:  10    -0.104246327740E+03    0.30977E-05   -0.68312E-07  1408   0.298E-02    0.405E-04
DAV:  11    -0.104246327840E+03   -0.10023E-06   -0.12993E-06  1408   0.156E-02
   1 F= -.10424633E+03 E0= -.10424633E+03  d E =-.147697E-12
```

This is critic2's table, with the atoms in order of atomic number. Volumes are in bohr³, each of 0.14818 Å³. The last column has the valence electrons in each basin, and the columns cp, ncp and mult, which label the sites, aren't used. Nor are Pop and Lap, the sums of the whole density and its Laplacian, which the cusps spoil.

```
* Integrated atomic properties
# Integrable properties 1 to 4
# Id   cp   ncp   Name  Z   mult     Volume            Pop             Lap          electrons
  1    1    1      Na   11  --   6.36094976E+01  1.02053710E+01 -1.10821126E-02  6.15375465E+00
  2    2    1      Na   11  --   6.36094976E+01  1.02053710E+01 -1.10821143E-02  6.15375465E+00
  3    3    2      Zn   30  --   1.02215751E+02  2.87675735E+01  1.01746461E-01  1.12736881E+01
  4    4    2      Zn   30  --   1.02215751E+02  2.87675735E+01  1.01746462E-01  1.12736881E+01
  5    5    3      Zn   30  --   1.15476647E+02  3.50951671E+01 -7.77641779E+00  1.15302313E+01
  6    6    3      Zn   30  --   1.15476647E+02  3.50951671E+01 -7.77641779E+00  1.15302313E+01
  7    7    4      As   33  --   1.99928544E+02  3.33882959E+01  7.26655571E+00  1.59687697E+01
  8    8    4      As   33  --   1.99928544E+02  3.33882959E+01  7.26655571E+00  1.59687697E+01
  9    9    5      Se   34  --   2.33580849E+02  6.58366987E+01  4.19197732E-01  7.07355714E+00
  10   10   5      Se   34  --   2.33580849E+02  6.58366987E+01  4.19197742E-01  7.07355714E+00
------------------------------------------------------------------------------------------------
  Sum                            1.42962258E+03  3.46586212E+02  1.42362233E-11  1.04000002E+02
```

critic2 took 3.3 s, reading the grids included, with 16 threads (AMD EPYC).

The basins hold 104.000 of the cell's 104 valence electrons, and fill 211.85 of its 211.85 Å³. An atom's charge is the valence count that the calculation gives it, less the electrons N in its basin. Its radius is that of a sphere of the basin's volume.

| Site | Atoms | Fractional position | Valence | N | Charge (e) | Volume (Å³) | Radius (Å) |
| --- | --- | --- | --- | --- | --- | --- | --- |
| Na | 2 | 0.667 0.333 0.309 | 7 | 6.154 | +0.846 | 9.43 | 1.31 |
| Zn1 | 2 | 0.000 0.000 0.498 | 12 | 11.274 | +0.726 | 15.15 | 1.53 |
| Zn2 | 2 | 0.667 0.333 0.661 | 12 | 11.530 | +0.470 | 17.11 | 1.60 |
| As | 2 | 0.000 0.000 0.666 | 15 | 15.969 | -0.969 | 29.63 | 1.92 |
| Se | 2 | 0.667 0.333 0.932 | 6 | 7.074 | -1.074 | 34.61 | 2.02 |

For an error bar the charges were found again in r²SCAN with lighter settings: 500 eV, a 3×3×1 mesh, a grid of 60×60×216 points and no rVV10.

```
* Integrated atomic properties
# Integrable properties 1 to 4
# Id   cp   ncp   Name  Z   mult     Volume            Pop             Lap          electrons
  1    1    1      Na   11  --   6.37107225E+01  1.04236776E+01  4.25236853E-02  6.14859289E+00
  2    2    1      Na   11  --   6.37107225E+01  1.04236776E+01  4.25236849E-02  6.14859289E+00
  3    3    2      Zn   30  --   1.01406986E+02  2.88303401E+01 -2.76132523E+00  1.12499518E+01
  4    4    2      Zn   30  --   1.01406986E+02  2.88303401E+01 -2.76132522E+00  1.12499518E+01
  5    5    3      Zn   30  --   1.12353423E+02  3.07568960E+01 -3.37019507E+01  1.14613984E+01
  6    6    3      Zn   30  --   1.12353423E+02  3.07568960E+01 -3.37019507E+01  1.14613984E+01
  7    7    4      As   33  --   2.02526081E+02  5.06548275E+01  3.60481777E+01  1.60336194E+01
  8    8    4      As   33  --   2.02526081E+02  5.06548275E+01  3.60481777E+01  1.60336194E+01
  9    9    5      Se   34  --   2.34814076E+02  3.59201254E+01  3.72574476E-01  7.10643570E+00
  10   10   5      Se   34  --   2.34814076E+02  3.59201254E+01  3.72574476E-01  7.10643570E+00
------------------------------------------------------------------------------------------------
  Sum                            1.42962258E+03  3.13171733E+02 -1.88125071E-11  1.03999996E+02
```

critic2 took 2.0 s, reading the grids included, with 16 threads (Intel(R) Xeon(R) Processor @ 2.80GHz).

Then they were found with those settings in the hybrid HSE06.

```
       N       E                     dE             d eps       ncg     rms          rms(c)
DAV:   1    -0.337623186087E+02   -0.33762E+02   -0.31487E+00   592   0.297E+01    0.276E+00
DAV:   2    -0.337896488736E+02   -0.27330E-01   -0.36207E-01   592   0.505E+00    0.227E+00
DAV:   3    -0.337817073326E+02    0.79415E-02   -0.20813E-02   576   0.291E+00    0.168E+00
DAV:   4    -0.337790345173E+02    0.26728E-02   -0.52127E-03   528   0.115E+00    0.120E+00
DAV:   5    -0.337776822077E+02    0.13523E-02   -0.36986E-04   336   0.300E-01    0.892E-01
DAV:   6    -0.337769511648E+02    0.73104E-03   -0.85182E-04   480   0.191E-01    0.616E-01
DAV:   7    -0.337765475488E+02    0.40362E-03   -0.10625E-04   336   0.965E-02    0.447E-01
DAV:   8    -0.337763201156E+02    0.22743E-03   -0.61945E-05   336   0.838E-02    0.328E-01
DAV:   9    -0.337761928251E+02    0.12729E-03   -0.51960E-05   336   0.801E-02    0.237E-01
DAV:  10    -0.337761234790E+02    0.69346E-04   -0.44575E-05   240   0.683E-02    0.169E-01
DAV:  11    -0.337760854467E+02    0.38032E-04   -0.32841E-05   240   0.705E-02    0.118E-01
DAV:  12    -0.337760651027E+02    0.20344E-04   -0.21679E-05   240   0.509E-02    0.845E-02
DAV:  13    -0.337760539363E+02    0.11166E-04   -0.15537E-05   240   0.440E-02    0.593E-02
DAV:  14    -0.337760482260E+02    0.57103E-05   -0.11421E-05   240   0.367E-02
   1 F= -.33776048E+02 E0= -.33776048E+02  d E =-.202060E-12
```

```
* Integrated atomic properties
# Integrable properties 1 to 4
# Id   cp   ncp   Name  Z   mult     Volume            Pop             Lap          electrons
  1    1    1      Na   11  --   6.38944903E+01  1.04308555E+01  5.75176482E-02  6.15541664E+00
  2    2    1      Na   11  --   6.38944991E+01  1.04308556E+01  5.75136429E-02  6.15541671E+00
  3    3    2      Zn   30  --   1.00379880E+02  2.88134270E+01 -2.68011626E+00  1.12332767E+01
  4    4    2      Zn   30  --   1.00379882E+02  2.88134273E+01 -2.68011239E+00  1.12332767E+01
  5    5    3      Zn   30  --   1.10522070E+02  3.07301309E+01 -3.12668711E+01  1.14351762E+01
  6    6    3      Zn   30  --   1.10522078E+02  3.07301311E+01 -3.12661119E+01  1.14351761E+01
  7    7    4      As   33  --   2.04385926E+02  5.06802191E+01  3.37614234E+01  1.60584898E+01
  8    8    4      As   33  --   2.04385921E+02  5.06802195E+01  3.37606703E+01  1.60584897E+01
  9    9    5      Se   34  --   2.35628914E+02  3.59315786E+01  1.28033205E-01  7.11763906E+00
  10   10   5      Se   34  --   2.35628917E+02  3.59315779E+01  1.28053447E-01  7.11763891E+00
------------------------------------------------------------------------------------------------
  Sum                            1.42962258E+03  3.13172422E+02 -2.65495681E-11  1.03999996E+02
```

The error bar is the root of the sum of the squares of the two changes in each element's mean. It covers the settings and the choice between these two functionals, and not the choice of how to divide space.

| Element | First run (e) | Lighter settings (e) | HSE06 (e) | ± |
| --- | --- | --- | --- | --- |
| Na | +0.846 | +0.851 | +0.845 | 0.009 |
| Zn | +0.598 | +0.644 | +0.666 | 0.051 |
| As | -0.969 | -1.034 | -1.058 | 0.069 |
| Se | -1.074 | -1.106 | -1.118 | 0.035 |

Hirshfeld's rule divides space otherwise. It shares the density at each point among the atoms in proportion to their free, neutral densities, and usually gives smaller charges. Here it was applied to the smooth valence density of the first run.

```
* Integrated atomic properties
# Integrable properties 1 to 4
# Id   cp   ncp   Name  Z   mult     Volume            Pop             Lap          electrons
  1    1    1      Na   11  --   1.26621697E+02  1.09184707E+01  1.18925031E+00  6.86181190E+00
  2    2    1      Na   11  --   1.26621697E+02  1.09184707E+01  1.18925031E+00  6.86181190E+00
  3    3    2      Zn   30  --   1.29568878E+02  2.92726657E+01  1.06585374E-01  1.17751026E+01
  4    4    2      Zn   30  --   1.29568878E+02  2.92726657E+01  1.06585374E-01  1.17751026E+01
  5    5    3      Zn   30  --   1.29322091E+02  3.53882199E+01 -5.74935181E-01  1.18562949E+01
  6    6    3      Zn   30  --   1.29322091E+02  3.53882199E+01 -5.74935181E-01  1.18562949E+01
  7    7    4      As   33  --   1.56993193E+02  3.26831860E+01  2.42566953E-01  1.52160849E+01
  8    8    4      As   33  --   1.56993193E+02  3.26831860E+01  2.42566953E-01  1.52160849E+01
  9    9    5      Se   34  --   1.72305429E+02  6.50305638E+01 -9.63467456E-01  6.29070661E+00
  10   10   5      Se   34  --   1.72305429E+02  6.50305638E+01 -9.63467456E-01  6.29070661E+00
------------------------------------------------------------------------------------------------
  Sum                            1.42962258E+03  3.46586212E+02  3.96023658E-10  1.04000002E+02
```

critic2 took 13.3 s, reading the grids included, with 16 threads (AMD EPYC).

| Element | Valence | Mean N | Hirshfeld charge (e) | Bader charge (e) |
| --- | --- | --- | --- | --- |
| Na | 7 | 6.862 | +0.138 | +0.846 |
| Zn | 12 | 11.816 | +0.184 | +0.598 |
| As | 15 | 15.216 | -0.216 | -0.969 |
| Se | 6 | 6.291 | -0.291 | -1.074 |

The nominal charges are oxidation states that were assumed with the composition, and not calculated, so they need not be this structure's. Against them the mean Bader charges are Na +0.85 for +1 (85%), Zn +0.60 for +2 (30%), As -0.97 for -3 (32%) and Se -1.07 for -2 (54%).

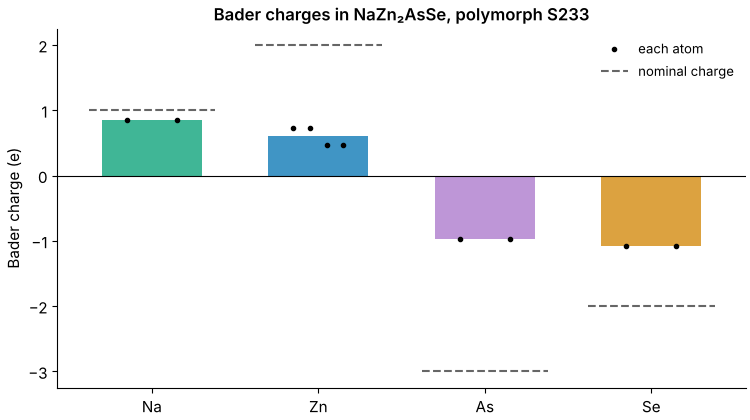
The Bader charge of each atom (dots) and each element's mean (bars), with the assumed nominal charges (dashed).

Neighbours are pairs with no third atom in the sphere that they span, and within 1.2 times either atom's nearest distance, with each distance scaled by the two covalent radii. A contact with under a fifth of the density of the densest one between the same elements is left out, as is one whose line dips twice. Along each pair's straight line the density of all electrons was interpolated, and its least value found. That lies close to the bond critical point of an unbent bond. It is low where closed shells touch, and higher where electrons are shared. Its place divides the distance into two radii.

| Pair | Distance (Å) | In the cell | Least density (e/Å³) | First radius (Å) | Second radius (Å) |
| --- | --- | --- | --- | --- | --- |
| Zn2–As | 2.363 | 6 | 0.499 | 1.09 | 1.28 |
| Zn1–As | 2.457 | 2 | 0.418 | 1.13 | 1.33 |
| Zn1–Se | 2.551 | 6 | 0.352 | 1.12 | 1.43 |
| Na–Se | 2.967 | 6 | 0.077 | 1.16 | 1.81 |
| Na–As | 3.155 | 6 | 0.060 | 1.20 | 1.96 |
| Na–Zn2 | 3.209 | 6 | 0.046 | 1.28 | 1.93 |

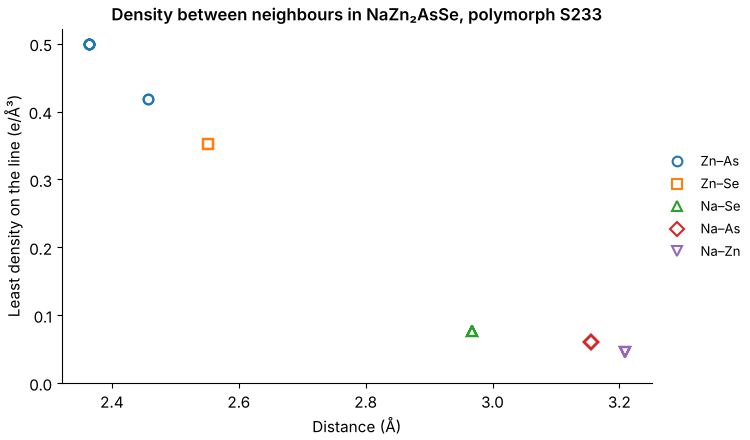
The least electron density on the straight line between each pair of neighbours, against their distance.

This is the density in e/Å³ along the densest contact of each pair of elements, against the share of the way from the first atom to the second.

| Share | Zn–As, 2.36 Å | Zn–Se, 2.55 Å | Na–Se, 2.97 Å | Na–As, 3.15 Å | Na–Zn, 3.21 Å |
| --- | --- | --- | --- | --- | --- |
| 0.15 | 27.8 | 22 | 5.41 | 4.34 | 4.07 |
| 0.20 | 9.93 | 7.13 | 1.68 | 1.25 | 1.15 |
| 0.25 | 3.54 | 2.42 | 0.538 | 0.38 | 0.342 |
| 0.30 | 1.46 | 0.985 | 0.193 | 0.133 | 0.117 |
| 0.35 | 0.782 | 0.526 | 0.0936 | 0.0679 | 0.0567 |
| 0.40 | 0.559 | 0.381 | 0.0774 | 0.061 | 0.0462 |
| 0.45 | 0.501 | 0.353 | 0.0959 | 0.0766 | 0.052 |
| 0.50 | 0.518 | 0.391 | 0.138 | 0.108 | 0.0667 |
| 0.55 | 0.589 | 0.476 | 0.209 | 0.159 | 0.0912 |
| 0.60 | 0.695 | 0.615 | 0.32 | 0.237 | 0.13 |
| 0.65 | 0.881 | 0.82 | 0.491 | 0.358 | 0.202 |
| 0.70 | 1.31 | 1.14 | 0.75 | 0.539 | 0.359 |
| 0.75 | 2.69 | 1.9 | 1.18 | 0.874 | 0.791 |
| 0.80 | 8.12 | 5.04 | 2.5 | 1.97 | 2.37 |
| 0.85 | 28.7 | 20.3 | 10 | 8.08 | 9.2 |

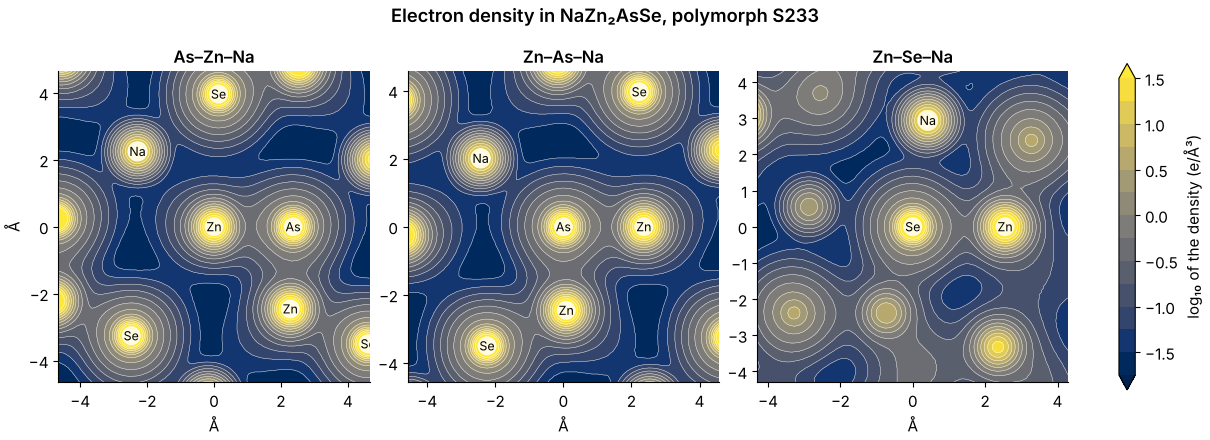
The density of all electrons in planes through As–Zn–Na, Zn–As–Na and Zn–Se–Na, with contours a quarter of a decade apart. Atoms within 0.35 Å of a plane are labelled.

The electron localisation function, ELF, is near 1 where electrons pair, 0.5 in a uniform gas, and near 0 between closed shells. It was found from the smooth valence orbitals on a grid of 28×28×90 points, so it is only qualitative near a nucleus, and means nothing inside the cores. These are its values along the same lines.

| Share | Zn–As | Zn–Se | Na–Se | Na–As | Na–Zn |
| --- | --- | --- | --- | --- | --- |
| 0.25 | 0.11 | 0.12 | 0.29 | 0.25 | 0.24 |
| 0.30 | 0.19 | 0.17 | 0.09 | 0.05 | 0.04 |
| 0.35 | 0.24 | 0.17 | 0.02 | 0.01 | 0.01 |
| 0.40 | 0.28 | 0.19 | 0.04 | 0.04 | 0.02 |
| 0.45 | 0.42 | 0.34 | 0.21 | 0.21 | 0.07 |
| 0.50 | 0.62 | 0.61 | 0.56 | 0.49 | 0.15 |
| 0.55 | 0.73 | 0.78 | 0.74 | 0.65 | 0.21 |
| 0.60 | 0.77 | 0.85 | 0.82 | 0.70 | 0.22 |
| 0.65 | 0.77 | 0.87 | 0.85 | 0.70 | 0.19 |
| 0.70 | 0.72 | 0.86 | 0.86 | 0.71 | 0.20 |
| 0.75 | 0.63 | 0.83 | 0.85 | 0.70 | 0.21 |

| Pair | Mean ELF where the density is least |
| --- | --- |
| Zn–As | 0.45 |
| Zn–Se | 0.30 |
| Na–Se | 0.03 |
| Na–As | 0.02 |
| Na–Zn | 0.02 |

Its maxima above 0.6 that lie over 0.45 Å from every nucleus mark bonding pairs, lone pairs, or the closed outer shell of an anion or a cation. One this close to a heavy atom can lie inside its core. In a void with almost no density the function is unreliable. Those over 0.5 Å beyond the nearest atom's covalent radius aren't listed. This is the highest beside each site.

| Nearest site | ELF | Fractional position | Distance (Å) | Next nearest | Its distance (Å) |
| --- | --- | --- | --- | --- | --- |
| Se | 0.90 | 0.321 0.679 0.367 | 0.96 | Na | 2.47 |
| As | 0.78 | 0.107 0.250 0.178 | 0.90 | Zn2 | 1.50 |

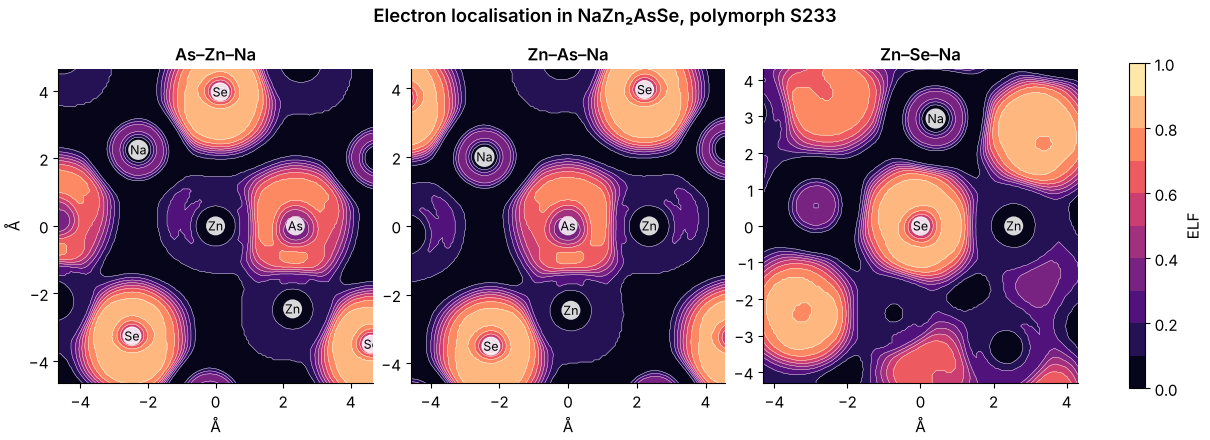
The electron localisation function of the valence electrons in planes through As–Zn–Na, Zn–As–Na and Zn–Se–Na. Atoms within 0.35 Å of a plane are labelled, and values inside their cores mean nothing. Any specks or ragged edges where the density is low are numerical noise.

VASP averages an electron's electrostatic energy in the smooth density over a small sphere round each nucleus. Between atoms of one element, a lower energy tends to bind the core electrons more tightly. It isn't a core level, which also feels exchange and correlation, and the true shape of the atom's own shells inside its sphere. So calculated core levels can split by more or less. These are VASP's values in eV, with the atoms in order of atomic number.

```
 average (electrostatic) potential at core
       1 -51.5896       2 -51.5896       3 -71.2377       4 -71.2377       5 -71.2504
       6 -71.2504       7 -37.9718       8 -37.9718       9 -59.4454      10 -59.4454
```

| Site | Energy at the core (eV) | Below the element's mean (eV) | Madelung potential of the Bader charges (V) | Of the nominal charges (V) |
| --- | --- | --- | --- | --- |
| Na | -51.590 | 0.00 | -6.20 | -9.52 |
| Zn1 | -71.238 | -0.01 | -7.88 | -17.65 |
| Zn2 | -71.250 | +0.01 | -5.16 | -20.74 |
| As | -37.972 | 0.00 | +8.76 | +27.04 |
| Se | -59.445 | 0.00 | +9.27 | +18.89 |

The Madelung potentials are Ewald sums over point charges at the other nuclei. A higher one binds electrons more tightly, but it leaves out the atom's own charge and the shapes of its neighbours, so it need not follow small shifts. Their energy, E = ½ Σ qV, is -3.18 eV per atom with the Bader charges and -20.52 with the nominal ones.

## Vibrations at the zone centre, in DFT: polymorph S233 of NaZn2AsSe

### The relaxed cell

Frequencies are curvatures of the energy at its minimum, and a low one moves a lot with a small error in the structure. So the cell and the atoms were relaxed again with the settings that give the forces: r²SCAN+rVV10 in our DFT code, with projector-augmented waves up to 500 eV and a mesh of 8×8×2 k-points through Γ. All the runs here are without spin polarisation or spin–orbit coupling. Our DFT code's steps follow, between which the energy can also shift slightly as the basis follows the cell. The aim was forces under 0.004 eV/Å and stresses under 0.01 GPa.

| Step | Energy above the lowest (meV/atom) | Largest force component (eV/Å) | Pressure (GPa) |
| --- | --- | --- | --- |
| 1 | 0.067 | 0.0278 | 0.057 |
| 2 | 0.021 | 0.0130 | 0.021 |
| 3 | 0.014 | 0.0061 | -0.007 |
| 4 | 0.010 | 0.0038 | 0.002 |
| 5 | 0.000 | 0.0038 | 0.003 |

The volume went from 21.185 to 21.244 Å³ per atom. The total energy at rest is -3696.1665 eV per atom, which compares only with runs of the same build and settings. The space group is P6_3mc and the point group 6mm. The gap on this mesh is 1.00 eV. The primitive cell that it returned, averaged over that symmetry, has these vectors, as rows in Å. They fix the Cartesian axes x, y and z of every tensor below:

```
 4.0898   0.0000   0.0000
-2.0449   3.5418   0.0000
 0.0000   0.0000  14.6657
```

These are also the axes a, b and c to which the modes' labels refer.

| Atom | Fractional coordinates in the primitive cell |
| --- | --- |
| Na1 | 0.66667 0.33333 0.30924 |
| Na2 | 0.33333 0.66667 0.80924 |
| Zn1 | 0.00000 0.00000 0.49817 |
| Zn2 | 0.00000 0.00000 0.99817 |
| Zn3 | 0.66667 0.33333 0.65995 |
| Zn4 | 0.33333 0.66667 0.15995 |
| As1 | 0.00000 0.00000 0.66599 |
| As2 | 0.00000 0.00000 0.16599 |
| Se1 | 0.66667 0.33333 0.93273 |
| Se2 | 0.33333 0.66667 0.43273 |

### Displaced cells and force constants

Each atom that symmetry doesn't relate to an earlier one was moved by 0.015 Å, in as many directions as its site's symmetry needs, and in both senses unless symmetry turns one into the other. That takes 10 cells, where there would be 60 without symmetry. Our DFT code returned these energies in eV (at zero smearing) and forces along x, y and z in eV/Å, with the shifts in Å:

```
at rest; energy -36961.665016
Na1 0.00000 0.00000 -0.00069
Na2 0.00000 0.00000 -0.00069
Zn1 0.00000 0.00000 -0.00027
Zn2 0.00000 0.00000 -0.00027
Zn3 0.00000 0.00000 -0.00128
Zn4 0.00000 0.00000 -0.00128
As1 0.00000 0.00000 0.00377
As2 0.00000 0.00000 0.00377
Se1 0.00000 0.00000 -0.00152
Se2 0.00000 0.00000 -0.00152

Na1 moved by 0.00403 0.00000 0.01445; energy -36961.664690
Na1 -0.00570 -0.00001 -0.04287
Na2 0.00000 0.00000 0.00502
Zn1 0.00047 0.00000 0.01192
Zn2 -0.00005 0.00000 0.00529
Zn3 0.00001 0.00000 0.00061
Zn4 0.00119 0.00000 0.00450
As1 -0.00004 0.00000 -0.00178
As2 0.00127 -0.00001 0.01333
Se1 0.00002 0.00000 -0.00777
Se2 0.00283 0.00002 0.01176

Na1 moved by -0.00403 0.00000 -0.01445; energy -36961.664710
Na1 0.00564 -0.00001 0.04155
Na2 0.00000 0.00000 -0.00639
Zn1 -0.00047 0.00000 -0.01235
Zn2 0.00005 0.00000 -0.00583
Zn3 -0.00001 0.00000 -0.00315
Zn4 -0.00127 0.00000 -0.00722
As1 0.00004 0.00000 0.00932
As2 -0.00141 -0.00001 -0.00612
Se1 -0.00002 0.00000 0.00470
Se2 -0.00256 0.00001 -0.01448

Zn1 moved by 0.00403 0.00000 0.01445; energy -36961.664134
Na1 0.00046 0.00000 0.01140
Na2 -0.00005 0.00000 0.00488
Zn1 -0.01136 0.00007 -0.11940
Zn2 0.00001 0.00000 0.00464
Zn3 0.00056 0.00000 0.00022
Zn4 -0.00002 0.00000 -0.00032
As1 0.00013 0.00000 0.07269
As2 0.00002 0.00000 -0.00148
Se1 0.00006 0.00000 -0.00786
Se2 0.01018 -0.00007 0.03524

Zn1 moved by -0.00403 0.00000 -0.01445; energy -36961.664162
Na1 -0.00048 0.00000 -0.01287
Na2 0.00005 0.00000 -0.00625
Zn1 0.01245 0.00007 0.11435
Zn2 -0.00001 0.00000 -0.00521
Zn3 -0.00051 0.00000 -0.00274
Zn4 0.00002 0.00000 -0.00225
As1 -0.00035 0.00000 -0.06095
As2 -0.00002 0.00000 0.00905
Se1 -0.00006 0.00000 0.00486
Se2 -0.01108 -0.00008 -0.03798

Zn3 moved by 0.00403 0.00000 0.01445; energy -36961.664803
Na1 0.00001 0.00000 0.00120
Na2 0.00127 0.00000 0.00518
Zn1 0.00052 0.00000 0.00129
Zn2 -0.00002 0.00000 0.00069
Zn3 -0.04161 0.00023 -0.01676
Zn4 -0.00001 0.00000 -0.00099
As1 0.04020 -0.00023 0.00732
As2 0.00001 0.00000 0.00235
Se1 0.00010 0.00000 -0.00286
Se2 -0.00047 0.00000 0.00260

Zn3 moved by -0.00403 0.00000 -0.01445; energy -36961.664840
Na1 -0.00001 0.00000 -0.00256
Na2 -0.00119 0.00000 -0.00654
Zn1 -0.00055 0.00000 -0.00167
Zn2 0.00002 0.00000 -0.00123
Zn3 0.04130 0.00022 0.01415
Zn4 0.00001 0.00000 -0.00157
As1 -0.03995 -0.00023 0.00025
As2 -0.00001 0.00000 0.00517
Se1 -0.00010 0.00000 -0.00020
Se2 0.00048 0.00000 -0.00578

As1 moved by 0.00403 0.00000 0.01445; energy -36961.664302
Na1 -0.00004 0.00000 -0.00625
Na2 0.00141 -0.00001 0.00915
Zn1 0.00035 0.00000 0.06447
Zn2 0.00002 0.00000 -0.00554
Zn3 0.03994 0.00023 0.00224
Zn4 0.00001 0.00000 -0.00268
As1 -0.04346 -0.00023 -0.08993
As2 -0.00001 0.00000 0.00945
Se1 0.00008 0.00000 0.00632
Se2 0.00170 0.00000 0.01281

As1 moved by -0.00403 0.00000 -0.01445; energy -36961.664173
Na1 0.00004 0.00000 0.00484
Na2 -0.00127 -0.00001 -0.01030
Zn1 -0.00013 0.00000 -0.06917
Zn2 -0.00002 0.00000 0.00498
Zn3 -0.04021 0.00023 -0.00483
Zn4 -0.00001 0.00000 0.00013
As1 0.04344 -0.00023 0.10164
As2 0.00000 0.00000 -0.00189
Se1 -0.00007 0.00000 -0.00931
Se2 -0.00177 0.00000 -0.01607

Se1 moved by 0.00403 0.00000 0.01445; energy -36961.664458
Na1 0.00002 0.00000 -0.00690
Na2 0.00256 0.00001 0.01228
Zn1 0.00006 0.00000 -0.00662
Zn2 0.01109 -0.00008 0.03619
Zn3 0.00010 0.00000 -0.00260
Zn4 -0.00048 0.00000 0.00298
As1 0.00007 0.00000 0.01154
As2 0.00175 0.00000 0.01829
Se1 -0.01530 0.00007 -0.07145
Se2 0.00012 0.00000 0.00630

Se1 moved by -0.00403 0.00000 -0.01445; energy -36961.664502
Na1 -0.00002 0.00000 0.00557
Na2 -0.00282 0.00002 -0.01395
Zn1 -0.00006 0.00000 0.00610
Zn2 -0.01018 -0.00007 -0.03703
Zn3 -0.00010 0.00000 0.00006
Zn4 0.00047 0.00000 -0.00541
As1 -0.00008 0.00000 -0.00409
As2 -0.00172 0.00000 -0.01058
Se1 0.01464 0.00006 0.06873
Se2 -0.00012 0.00000 -0.00939
```

The force constants are Φ(iα, jβ) = −ΔF(jβ)/Δu(iα), with the forces at rest taken off. In the first cell the force on Na1 changes by -0.04217 eV/Å along its shift, so its spring that way is 0.04217/0.015 = 2.811 eV/Å² from this one sense. The two senses are averaged, and symmetry supplies the other atoms.

An exact Φ is symmetric, and each row sums to zero over the atoms, since moving the whole crystal costs nothing. The raw one is asymmetric by 4.5e-05 eV/Å² in root mean square and 0.0004 at most, and its sums miss zero by up to 0.00043. Both faults were taken out. That repair, weighted by the masses and applied to a mode's eigenvector, measures the mode's noise, which is taken as no less than the root-mean-square asymmetry divided by the mode's mean mass, weighted by the squared displacements. For the lowest mode its size is 1.97e-06 eV/Å²/amu, which is worth 521.47 × √1.97e-06 = 0.7 cm⁻¹. A mode whose frequency is under its own noise can't be told from zero.

Each site's own block of Φ gives the springs that hold it when all other atoms stand still, and the frequencies at which it would rattle alone:

| Site | Atoms | Principal springs (eV/Å²) | Lone frequencies (cm⁻¹) |
| --- | --- | --- | --- |
| Na1 | 2 | 1.41 1.41 2.92 | 129 129 186 |
| Zn1 | 2 | 2.95 2.95 8.09 | 111 111 183 |
| Zn3 | 2 | 1.07 10.29 10.29 | 67 207 207 |
| As1 | 2 | 6.63 10.78 10.78 | 155 198 198 |
| Se1 | 2 | 3.72 3.72 4.85 | 113 113 129 |

### The modes

Dividing Φ by the square roots of the two masses gives the dynamical matrix, whose eigenvalues are the squared frequencies. Three are the crystal's rigid translations, which leaves 27 optical modes. The matrix was first split by the point group's representations, so that each mode has a label however close two frequencies lie. By symmetry the optical modes are 5E2, allowed in Raman spectra alone; 4A1 + 4E1, allowed in both Raman and infrared spectra; 5B1, allowed in neither.

For the highest mode the eigenvalue is 0.2931 eV/Å²/amu, and 521.47 × √0.2931 = 282.3 cm⁻¹. These are transverse frequencies, without the field of a long polar wave. The number of atoms that take part is the inverse of the sum of the squares of their shares of the kinetic energy.

| Mode | cm⁻¹ | THz | Symmetry | Allowed in | Atoms taking part | Kinetic energy and motion |
| --- | --- | --- | --- | --- | --- | --- |
| 1 | 39.7 | 1.19 | E2 | Raman | 6.4 | Zn 48%, As 40% |
| 2 | 42.7 | 1.28 | E2 | Raman | 7.2 | Zn 44%, Se 37% |
| 3 | 54.7 | 1.64 | B1 | silent | 5.5 | Zn 69%, As 16%, Se 15% |
| 4 | 58.0 | 1.74 | E1 | Raman and infrared | 8.0 | Zn 50%, As 26%, Se 23% |
| 5 | 71.0 | 2.13 | A1 | Raman and infrared | 3.3 | Zn 83% |
| 6 | 77.5 | 2.32 | B1 | silent | 6.6 | Zn 64%, Se 19% |
| 7 | 130.0 | 3.90 | E1 | Raman and infrared | 3.2 | Na 77%, Zn 19% |
| 8 | 131.1 | 3.93 | E2 | Raman | 3.3 | Na 76%, Zn 21% |
| 9 | 131.5 | 3.94 | B1 | silent | 5.7 | Se 43%, As 36%, Na 17% |
| 10 | 146.7 | 4.40 | A1 | Raman and infrared | 4.1 | Se 64%, As 26% |
| 11 | 153.4 | 4.60 | E2 | Raman | 5.1 | Se 50%, Zn 35% |
| 12 | 153.5 | 4.60 | E1 | Raman and infrared | 5.1 | Se 49%, Zn 36%, Na 15% |
| 13 | 174.3 | 5.23 | A1 | Raman and infrared | 3.0 | Na 80%, As 16% |
| 14 | 206.6 | 6.19 | B1 | silent | 3.9 | Na 68%, Se 20% |
| 15 | 216.8 | 6.50 | A1 | Raman and infrared | 4.2 | Zn 63%, As 25%; stretches Zn–As |
| 16 | 232.1 | 6.96 | B1 | silent | 5.0 | Zn 52%, As 33%; stretches Zn–As |
| 17 | 282.3 | 8.46 | E2 | Raman | 4.0 | Zn 52%, As 48%; stretches Zn–As |
| 18 | 282.3 | 8.46 | E1 | Raman and infrared | 4.0 | Zn 52%, As 48%; stretches Zn–As |

The eigenvectors of the lowest and highest modes follow, weighted by mass and of unit length, with one partner of any degenerate set:

| Atom | 40 cm⁻¹ (E2) | 43 cm⁻¹ (E2) | 55 cm⁻¹ (B1) | 282 cm⁻¹ (E2) | 282 cm⁻¹ (E1) |
| --- | --- | --- | --- | --- | --- |
| Na1 | -0.043 -0.003 0.000 | -0.200 0.079 0.000 | 0.000 0.000 -0.008 | -0.001 0.000 0.000 | 0.002 -0.001 0.000 |
| Na2 | 0.043 0.003 0.000 | 0.200 -0.079 0.000 | 0.000 0.000 0.008 | 0.001 0.000 0.000 | 0.002 -0.001 0.000 |
| Zn1 | 0.251 0.018 0.000 | -0.380 0.150 0.000 | 0.000 0.000 -0.271 | -0.005 0.002 0.000 | 0.004 -0.003 0.000 |
| Zn2 | -0.251 -0.018 0.000 | 0.380 -0.150 0.000 | 0.000 0.000 0.271 | 0.005 -0.002 0.000 | 0.004 -0.003 0.000 |
| Zn3 | 0.420 0.030 0.000 | 0.211 -0.083 0.000 | 0.000 0.000 -0.520 | 0.486 -0.158 0.000 | -0.417 0.297 0.000 |
| Zn4 | -0.420 -0.030 0.000 | -0.211 0.083 0.000 | 0.000 0.000 0.520 | -0.486 0.158 0.000 | -0.417 0.297 0.000 |
| As1 | 0.445 0.032 0.000 | 0.212 -0.084 0.000 | 0.000 0.000 -0.282 | -0.464 0.151 0.000 | 0.398 -0.283 0.000 |
| As2 | -0.445 -0.032 0.000 | -0.212 0.084 0.000 | 0.000 0.000 0.282 | 0.464 -0.151 0.000 | 0.398 -0.283 0.000 |
| Se1 | -0.241 -0.017 0.000 | 0.399 -0.157 0.000 | 0.000 0.000 0.277 | -0.015 0.005 0.000 | -0.012 0.009 0.000 |
| Se2 | 0.241 0.017 0.000 | -0.399 0.157 0.000 | 0.000 0.000 -0.277 | 0.015 -0.005 0.000 | -0.012 0.009 0.000 |

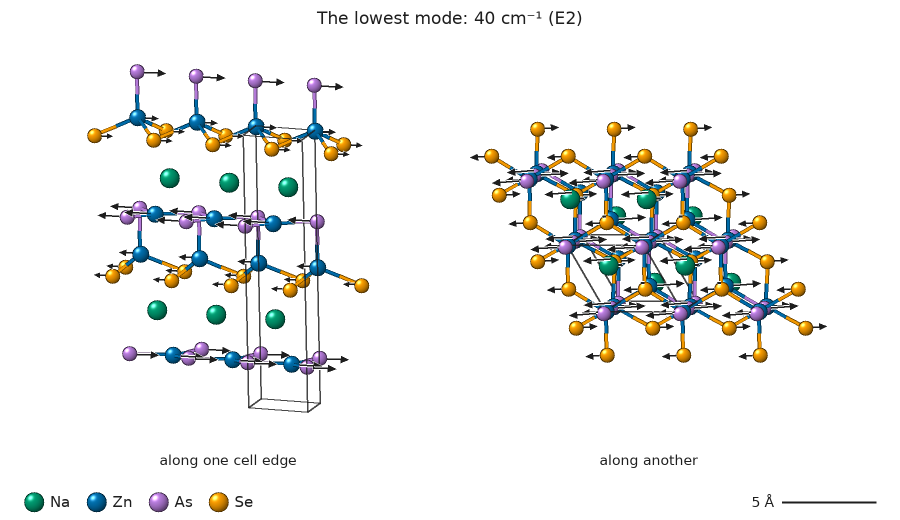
The lowest mode of polymorph S233 of NaZn2AsSe, at 40 cm⁻¹ (E2). Its kinetic energy and motion: Zn 48%, As 40%. One of its partners is drawn. The arrows give the atoms' displacements, much enlarged and seen along two edges of the cell. Those under 15% of the largest are left out.

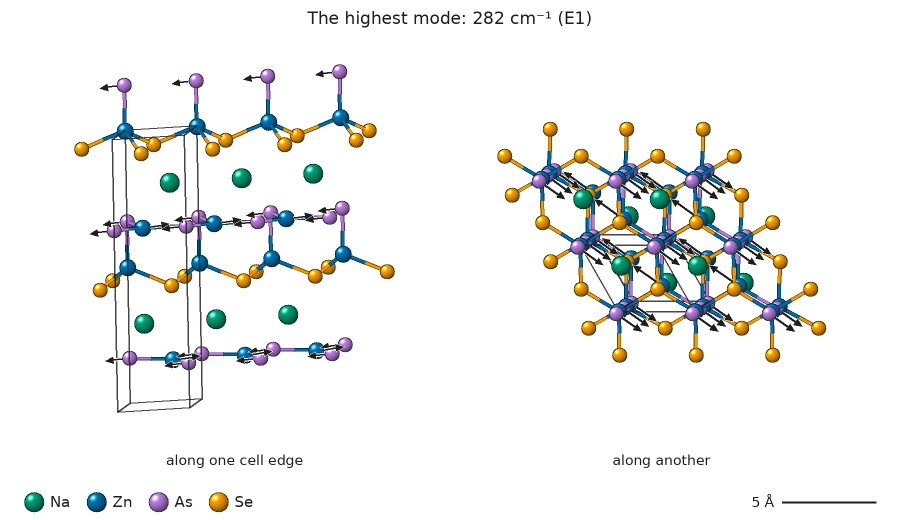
The highest mode of polymorph S233 of NaZn2AsSe, at 282 cm⁻¹ (E1). Its kinetic energy and motion: Zn 52%, As 48%; stretches Zn–As. One of its partners is drawn. The arrows give the atoms' displacements, much enlarged and seen along two edges of the cell. Those under 15% of the largest are left out.

### Convergence and error bars

To test the settings, a mode was frozen in, by 0.03 Å for the atom that moves most, in both senses. The table has its normal coordinate Q in Å √amu, and the returned forces projected on it, in eV/(Å √amu). The frequency is 521.47 times the root of (F₋ − F₊)/2Q.

| Mode | k-mesh | Cutoff (eV) | Q | F₊ | F₋ | cm⁻¹ |
| --- | --- | --- | --- | --- | --- | --- |
| 154 cm⁻¹ (E1) | 8×8×2 | 500 | 0.52359 | -0.045625 | 0.045625 | 153.93 |
| 154 cm⁻¹ (E1) | 12×12×3 | 500 | 0.52359 | -0.045641 | 0.045641 | 153.96 |
| 154 cm⁻¹ (E1) | 8×8×2 | 650 | 0.52359 | -0.045620 | 0.045620 | 153.93 |
| 282 cm⁻¹ (E1) | 8×8×2 | 500 | 0.47423 | -0.139645 | 0.139645 | 282.98 |
| 282 cm⁻¹ (E1) | 12×12×3 | 500 | 0.47423 | -0.139592 | 0.139592 | 282.92 |
| 282 cm⁻¹ (E1) | 8×8×2 | 650 | 0.47423 | -0.139678 | 0.139678 | 283.01 |

So the mode at 154 cm⁻¹ (E1) moves by 0.03 for the finer mesh, 0.01 for the higher cutoff, 0.39 for freezing the mode in place of single atoms and 0.01 for the noise in the force constants, which add in quadrature to ±0.4 cm⁻¹.

So the mode at 282 cm⁻¹ (E1) moves by 0.05 for the finer mesh, 0.03 for the higher cutoff, 0.66 for freezing the mode in place of single atoms and 0.00 for the noise in the force constants, which add in quadrature to ±0.7 cm⁻¹.

The error bars are numerical, and rounded up. They leave out the functional's own error, which is usually the larger, and all effects of temperature.

### Against the learned potential

The search kept no frequencies for this cell, so they can't be compared.


```
Our DFT code, r²SCAN+rVV10, a relaxation of the cell and the atoms: 10 atoms (P6_3mc at rest), 8×8×2 k-points, 500 eV, 50 s on 16 CPU threads (Intel(R) Xeon(R) Processor @ 2.30GHz)
Our DFT code, r²SCAN+rVV10, the forces and stress at rest: 10 atoms (P6_3mc at rest), 8×8×2 k-points, 500 eV, 12 s on 16 CPU threads (Intel(R) Xeon(R) Processor @ 2.30GHz)
Our DFT code, r²SCAN+rVV10, the forces of a displaced cell: 10 atoms (P6_3mc at rest), 8×8×2 k-points, 500 eV, 32 s (median of 2 runs) on 16 CPU threads (Intel(R) Xeon(R) Processor)
Our DFT code, r²SCAN+rVV10, the forces of a displaced cell: 10 atoms (P6_3mc at rest), 8×8×2 k-points, 500 eV, 34 s (median of 8 runs) on 16 CPU threads (Intel(R) Xeon(R) Processor @ 2.30GHz)
Our DFT code, r²SCAN+rVV10, the forces of a frozen mode: 10 atoms (P6_3mc at rest), 8×8×2 k-points, 500 eV, 24 s (median of 2 runs) on 16 CPU threads (Intel(R) Xeon(R) Processor @ 2.30GHz)
Our DFT code, r²SCAN+rVV10, the forces of a frozen mode: 10 atoms (P6_3mc at rest), 8×8×2 k-points, 500 eV, 26 s (median of 2 runs) on 16 CPU threads (Intel(R) Xeon(R) Processor)
Our DFT code, r²SCAN+rVV10, the forces of a frozen mode: 10 atoms (P6_3mc at rest), 12×12×3 k-points, 500 eV, 61 s (median of 4 runs) on 16 CPU threads (Intel(R) Xeon(R) Processor @ 2.30GHz)
Our DFT code, r²SCAN+rVV10, the forces of a frozen mode: 10 atoms (P6_3mc at rest), 8×8×2 k-points, 650 eV, 27 s (median of 3 runs) on 16 CPU threads (Intel(R) Xeon(R) Processor @ 2.30GHz)
Our DFT code, r²SCAN+rVV10, the forces of a frozen mode: 10 atoms (P6_3mc at rest), 8×8×2 k-points, 650 eV, 39 s on 16 CPU threads (Intel(R) Xeon(R) Processor)
```

### Limits

Only Γ was calculated, so these modes say nothing of distortions that enlarge the cell. They are harmonic, at 0 K.

## Permittivity and Born charges: polymorph S233 of NaZn2AsSe

### The electrons' response

A steady field polarises the electrons while the nuclei stay where they are. Density-functional perturbation theory gives that response, local fields included, here in r²SCAN in our DFT code, starting from a mesh of 10×10×3 k-points. The cell is the one that was relaxed for the vibrations, in r²SCAN+rVV10, and the axes are its Cartesian ones. The gap in this run is 1.04 eV. Our DFT code warns that this mesh is coarse for a field, which can put ε∞ off by several percent.

It printed the following, with the sites numbered from 0 in the order Na1, Na2, Zn1, Zn2, Zn3, Zn4, As1, As2, Se1, Se2.

```
  ε∞ (high-frequency dielectric tensor):
        8.325338     0.000000     0.000000
        0.000000     8.325338    -0.000000
        0.000000    -0.000000     5.808361
  Born effective charges Z* (e; rows j = field, columns β = displacement):
    site 0:
         1.10195   -0.00000   -0.00000
        -0.00000    1.10195    0.00000
        -0.00000    0.00000    1.65168
    site 1:
         1.10195    0.00000   -0.00000
         0.00000    1.10195   -0.00000
        -0.00000   -0.00000    1.65168
    site 2:
         2.04147   -0.00000   -0.00000
        -0.00000    2.04147    0.00000
        -0.00000    0.00000    1.51058
    site 3:
         2.04147    0.00000   -0.00000
         0.00000    2.04147   -0.00000
        -0.00000   -0.00000    1.51058
    site 4:
         2.06884   -0.00000   -0.00000
         0.00000    2.06884   -0.00000
        -0.00000   -0.00000    0.40368
    site 5:
         2.06884    0.00000   -0.00000
         0.00000    2.06884   -0.00000
        -0.00000   -0.00000    0.40368
    site 6:
        -2.51479    0.00000    0.00000
         0.00000   -2.51479   -0.00000
         0.00000    0.00000   -1.64082
    site 7:
        -2.51479   -0.00000    0.00000
        -0.00000   -2.51479    0.00000
         0.00000    0.00000   -1.64082
    site 8:
        -2.69747    0.00000    0.00000
        -0.00000   -2.69747    0.00000
         0.00000   -0.00000   -1.92513
    site 9:
        -2.69747   -0.00000    0.00000
        -0.00000   -2.69747    0.00000
         0.00000    0.00000   -1.92513
  Z* charge neutrality: 4.050e-2 e pre-enforcement
  solved inside a basis spanned on kpoints, on 20×20×6 k-points, which do not settle them: ε∞ is read to err by 4.4e-2, Z* by 1.3e-1 e
```

From the change between its meshes, our DFT code puts the error of ε∞ at 0.044 and that of the charges at 0.13 e.

The principal values of the electronic permittivity ε∞ are 5.808, 8.325 and 8.325, with a mean of 7.486. Their square roots, 2.410, 2.885 and 2.885, are the refractive indices well below the gap and above the vibrations.

### Born charges

A Born charge Z*(αβ) is the dipole along α that appears for each Å that the atom moves along β, which is also the force along β in a field along α. The charges have to sum to zero over the cell. Our DFT code's raw ones missed that by 0.041 e, which it took off itself. The printed tensors come to the following in e, for one atom of each site:

| Site | Atoms | Mean | Principal values of the symmetric part |
| --- | --- | --- | --- |
| Na1 | 2 | 1.285 | 1.10 1.10 1.65 |
| Zn1 | 2 | 1.865 | 1.51 2.04 2.04 |
| Zn3 | 2 | 1.514 | 0.40 2.07 2.07 |
| As1 | 2 | -2.223 | -2.51 -2.51 -1.64 |
| Se1 | 2 | -2.440 | -2.70 -2.70 -1.93 |

The mean Born charges are +1.29 on Na (nominally +1), +1.69 on Zn (nominally +2), -2.22 on As (nominally -3) and -2.44 on Se (nominally -2). A Born charge differs from the ion's own charge because electrons shift along the bonds as their lengths change. The nominal charges are only those assumed for the formula, and needn't be the ions' own.

### The lattice's part

In a slow field the ions move too, along the modes that were calculated for the vibrations at Γ. A mode with the mass-weighted eigenvector e has the dipole p(α) = Σ Z*(αβ) e(β)/√m, summed over the atoms, and adds 4π(e²/4πε₀) p(α) p(β)/(V ω²) to the permittivity, where e²/4πε₀ = 14.400 eV Å.

For the mode that adds most, at 154 cm⁻¹ (E1), |p|² is 0.85236 e²/amu, summed over its partners, ω² is 0.08670 eV/Å²/amu and V is 212.44 Å³. So it adds 4π × 14.400 × 0.85236/(212.44 × 0.08670) = 8.375 to the trace, or 2.792 to the mean. All the real modes that carry a dipole follow.

| cm⁻¹ | Symmetry | Dipole p (e/√amu) | Δε xx | yy | zz | yz | xz | xy | Mean |
| --- | --- | --- | --- | --- | --- | --- | --- | --- | --- |
| 58.0 | E1 | 0.0086 -0.0033 0.0000; 0.0033 0.0086 0.0000 | 0.006 | 0.006 | 0.000 | 0.000 | 0.000 | 0.000 | 0.004 |
| 71.0 | A1 | 0.0000 0.0000 0.1613 | 0.000 | 0.000 | 1.196 | 0.000 | 0.000 | 0.000 | 0.399 |
| 130.0 | E1 | -0.0809 0.0172 0.0000; -0.0172 -0.0809 0.0000 | 0.094 | 0.094 | 0.000 | 0.000 | 0.000 | 0.000 | 0.062 |
| 146.7 | A1 | 0.0000 0.0000 0.2365 | 0.000 | 0.000 | 0.602 | 0.000 | 0.000 | 0.000 | 0.201 |
| 153.5 | E1 | 0.5922 -0.2748 0.0000; -0.2748 -0.5922 0.0000 | 4.187 | 4.187 | 0.000 | 0.000 | 0.000 | 0.000 | 2.792 |
| 174.3 | A1 | 0.0000 0.0000 0.5944 | 0.000 | 0.000 | 2.692 | 0.000 | 0.000 | 0.000 | 0.897 |
| 216.8 | A1 | 0.0000 0.0000 0.2065 | 0.000 | 0.000 | 0.210 | 0.000 | 0.000 | 0.000 | 0.070 |
| 282.3 | E1 | -0.4343 0.3090 0.0000; 0.3090 0.4343 0.0000 | 0.825 | 0.825 | 0.000 | 0.000 | 0.000 | 0.000 | 0.550 |

With ε∞, the static permittivity is:

```
13.438   0.000   0.000
 0.000  13.438   0.000
 0.000   0.000  10.509
```

Its principal values are 10.51, 13.44 and 13.44, with a mean of 12.46, of which the lattice gives 40%. It is the value at fixed cell shape, harmonic and at 0 K.

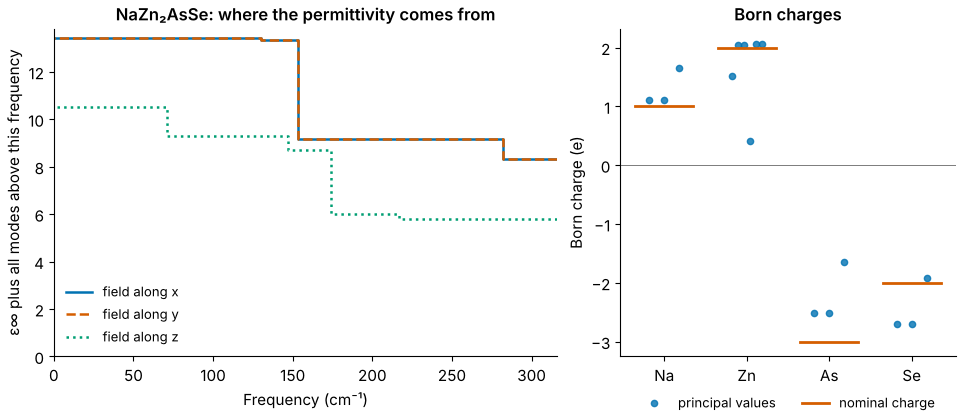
Left: the diagonal entries of the permittivity of polymorph S233 of NaZn2AsSe, as ε∞ plus what each real polar mode adds, summed from the highest mode down, so that they reach the static values at zero frequency. Right: the three principal values of the Born charge of each site, by element.

### Longitudinal modes

A long longitudinal wave of polarisation carries its own field, which stiffens it. For a wave along the unit vector q, the dynamical matrix gains 4π(e²/4πε₀) (q·p)(q·p)′/(V q·ε∞·q) between any two polar modes. The table has the polar modes' frequencies in cm⁻¹, in order, without that field and for waves along each axis. A row needn't be one mode throughout, since the field mixes them.

| No field | q along x | q along y | q along z |
| --- | --- | --- | --- |
| 58.0 | 58.0 | 58.0 | 58.0 |
| 58.0 | 58.0 | 58.0 | 58.0 |
| 71.0 | 71.0 | 71.0 | 75.0 |
| 130.0 | 130.0 | 130.0 | 130.0 |
| 130.0 | 130.3 | 130.3 | 130.0 |
| 146.7 | 146.7 | 146.7 | 149.5 |
| 153.5 | 153.5 | 153.5 | 153.5 |
| 153.5 | 174.3 | 174.3 | 153.5 |
| 174.3 | 183.8 | 183.8 | 205.1 |
| 216.8 | 216.8 | 216.8 | 230.2 |
| 282.3 | 282.3 | 282.3 | 282.3 |
| 282.3 | 299.0 | 299.0 | 282.3 |

The Lyddane–Sachs–Teller relation checks the bookkeeping: the product of the squared frequencies with the field, over that without it, has to equal ε(0)/ε∞ along q. Along x the product is 1.614, and 13.438/8.325 = 1.614. Along y the product is 1.614, and 13.438/8.325 = 1.614. Along z the product is 1.809, and 10.509/5.808 = 1.809.

Over all directions the highest polar vibration reaches 299 cm⁻¹, against 282 without the field.

### Error bars

The response was calculated again on the same structure in HSE06, from a mesh of 6×6×2, to see how much rests on the functional. That run printed:

```
  ε∞ (high-frequency dielectric tensor):
        7.467083    -0.000000     0.000000
        0.000000     7.467083     0.000000
        0.000000     0.000000     5.687009
  Born effective charges Z* (e; rows j = field, columns β = displacement):
    site 0:
         1.12583   -0.00000   -0.00000
        -0.00000    1.12583   -0.00000
        -0.00000   -0.00000    1.66664
    site 1:
         1.12583    0.00000   -0.00000
         0.00000    1.12583   -0.00000
        -0.00000   -0.00000    1.66664
    site 2:
         2.04287   -0.00000   -0.00000
        -0.00000    2.04287   -0.00000
        -0.00000   -0.00000    1.55762
    site 3:
         2.04287    0.00000   -0.00000
         0.00000    2.04287   -0.00000
        -0.00000   -0.00000    1.55762
    site 4:
         2.06351   -0.00000   -0.00000
        -0.00000    2.06351   -0.00000
        -0.00000   -0.00000    0.42515
    site 5:
         2.06351    0.00000   -0.00000
         0.00000    2.06351   -0.00000
        -0.00000   -0.00000    0.42515
    site 6:
        -2.51837   -0.00000    0.00000
        -0.00000   -2.51837   -0.00000
         0.00000   -0.00000   -1.68174
    site 7:
        -2.51837   -0.00000    0.00000
        -0.00000   -2.51837    0.00000
         0.00000    0.00000   -1.68174
    site 8:
        -2.71384   -0.00000    0.00000
        -0.00000   -2.71384   -0.00000
         0.00000   -0.00000   -1.96768
    site 9:
        -2.71384   -0.00000    0.00000
        -0.00000   -2.71384    0.00000
         0.00000    0.00000   -1.96768
  Z* charge neutrality: 3.304e-5 e pre-enforcement
```

Its mean ε∞ is 6.8737, and its Born charges differ from the first run's by at most 0.048 e. Our DFT code warns that this run's mesh is coarse for a field.

The mean of ε∞ is 7.49 ± 0.05. Worked out again, it changes by 0.044 with ε∞ raised by the program's estimate of its error. With the field's response in HSE06 instead it is 6.87, which the error bar leaves out.

The mean static permittivity is 12.46 ± 0.50. Worked out again, it changes by 0.026 with every frequency raised by 0.26%, as the tests moved the first frozen mode, with its noise added in quadrature; by 0.491 with the Born charges raised by the program's estimate of their error; by 0.044 with ε∞ raised by the program's estimate of its error. In quadrature those give 0.494. With the field's response in HSE06 instead it is 11.96, which the error bar leaves out.

By our DFT code's own warning the response is unsettled on its k-mesh, so the true error from the mesh may be several times these bars.

The error bars are numerical, and rounded up. They leave out the functional's own error, which is usually the larger, and all effects of temperature.


```
Our DFT code, HSE06, ε∞ and the Born charges: 10 atoms (P6_3mc at rest), 6×6×2 k-points, 500 eV, 15.4 min on 16 CPU threads (Intel(R) Xeon(R) Processor @ 2.30GHz)
Our DFT code, r²SCAN, ε∞ and the Born charges: 10 atoms (P6_3mc at rest), 10×10×3 k-points, 500 eV, 8.6 min on 16 CPU threads (Intel(R) Xeon(R) Processor @ 2.30GHz)
```

### Limits

The static value is harmonic, at 0 K and fixed cell shape, and leaves out any conduction by ions or electrons. The gap in r²SCAN is 1.04 eV. Such functionals usually make gaps too narrow, which makes ε∞ too high. At a narrow gap ε∞ converges slowly with the k-points, and our DFT code's own estimate of that error, on which the error bars rest, can be too small.

## Piezoelectricity, polarisation and second harmonics: polymorph S233 of NaZn2AsSe

### Strained cells

The point group 6mm has no inversion centre, so a strain can polarise the crystal. The relaxed cell was strained in each of the six ways, in both senses, with the atoms held at their fractional places. Each cell gave its polarisation as a Berry phase, its stress and its forces, in r²SCAN+rVV10 in our DFT code, on a mesh of 9×9×3 k-points. Shears are engineering strains, and a positive stress is a tension. The phases are along the cell's three vectors, in cycles, and only their changes mean anything. For each cell our DFT code printed the axis, the mesh, and the electronic, ionic and total phases, and returned the stress in GPa, as xx, yy, zz, yz, xz and xy, and the forces in eV/Å:

```
strain xx +1%
b1 9×9×3 0.00000000 37.00000000 37.00000000
b2 9×9×3 0.00000000 37.00000000 37.00000000
b3 9×9×3 0.38200715 72.18827228 72.57027943
stress 1.3681 0.3445 0.1837 0.0000 0.0000 0.0000
Na1 0.00000 0.00815 0.00851
Na2 0.00000 -0.00815 0.00851
Zn1 0.00000 -0.00559 -0.01959
Zn2 0.00000 0.00559 -0.01959
Zn3 0.00000 -0.08220 0.00777
Zn4 0.00000 0.08220 0.00777
As1 0.00000 0.07766 -0.00727
As2 0.00000 -0.07766 -0.00727
Se1 0.00000 -0.01127 0.01059
Se2 0.00000 0.01127 0.01059

strain xx -1%
b1 9×9×3 0.00000000 37.00000000 37.00000000
b2 9×9×3 0.00000000 37.00000000 37.00000000
b3 9×9×3 0.37826492 72.18827228 72.56653720
stress -1.4933 -0.3820 -0.2014 0.0000 0.0000 0.0000
Na1 0.00000 -0.00863 -0.01001
Na2 0.00000 0.00863 -0.01001
Zn1 0.00000 0.00979 0.02104
Zn2 0.00000 -0.00979 0.02104
Zn3 0.00000 0.09253 -0.01148
Zn4 0.00000 -0.09253 -0.01148
As1 0.00000 -0.08807 0.01558
As2 0.00000 0.08807 0.01558
Se1 0.00000 0.01455 -0.01513
Se2 0.00000 -0.01455 -0.01513

strain yy +1%
b1 9×9×3 0.00000000 37.00000000 37.00000000
b2 9×9×3 0.00000000 37.00000000 37.00000000
b3 9×9×3 0.38200718 72.18827228 72.57027946
stress 0.3469 1.3658 0.1837 0.0000 0.0000 0.0000
Na1 0.00000 -0.00801 0.00851
Na2 0.00000 0.00801 0.00851
Zn1 0.00000 0.00443 -0.01960
Zn2 0.00000 -0.00443 -0.01960
Zn3 0.00000 0.07910 0.00777
Zn4 0.00000 -0.07910 0.00777
As1 0.00000 -0.07465 -0.00727
As2 0.00000 0.07465 -0.00727
Se1 0.00000 0.01022 0.01060
Se2 0.00000 -0.01022 0.01060

strain yy -1%
b1 9×9×3 -0.00000000 37.00000000 37.00000000
b2 9×9×3 0.00000000 37.00000000 37.00000000
b3 9×9×3 0.37826492 72.18827228 72.56653720
stress -0.3792 -1.4962 -0.2014 0.0000 0.0000 0.0000
Na1 0.00000 0.00878 -0.01001
Na2 0.00000 -0.00878 -0.01001
Zn1 0.00000 -0.01104 0.02105
Zn2 0.00000 0.01104 0.02105
Zn3 0.00000 -0.09587 -0.01148
Zn4 0.00000 0.09587 -0.01148
As1 0.00000 0.09132 0.01558
As2 0.00000 -0.09132 0.01558
Se1 0.00000 -0.01568 -0.01514
Se2 0.00000 0.01568 -0.01514

strain zz +1%
b1 9×9×3 -0.00000000 37.00000000 37.00000000
b2 9×9×3 -0.00000000 37.00000000 37.00000000
b3 9×9×3 0.37757452 72.18827228 72.56584680
stress 0.1807 0.1807 0.8669 0.0000 0.0000 0.0000
Na1 0.00000 0.00000 -0.00146
Na2 0.00000 0.00000 -0.00146
Zn1 0.00000 0.00000 0.06779
Zn2 0.00000 0.00000 0.06779
Zn3 0.00000 0.00000 -0.01150
Zn4 0.00000 0.00000 -0.01150
As1 0.00000 0.00000 -0.09731
As2 0.00000 0.00000 -0.09731
Se1 0.00000 0.00000 0.04249
Se2 0.00000 0.00000 0.04249

strain zz -1%
b1 9×9×3 0.00000000 37.00000000 37.00000000
b2 9×9×3 -0.00000000 37.00000000 37.00000000
b3 9×9×3 0.38270193 72.18827228 72.57097421
stress -0.2045 -0.2045 -0.9414 0.0000 0.0000 0.0000
Na1 0.00000 0.00000 0.00009
Na2 0.00000 0.00000 0.00009
Zn1 0.00000 0.00000 -0.08250
Zn2 0.00000 0.00000 -0.08250
Zn3 0.00000 0.00000 0.00999
Zn4 0.00000 0.00000 0.00999
As1 0.00000 0.00000 0.11819
As2 0.00000 0.00000 0.11819
Se1 0.00000 0.00000 -0.04577
Se2 0.00000 0.00000 -0.04577

strain yz +2%
b1 9×9×3 0.00952644 37.00000000 37.00952644
b2 9×9×3 0.01905287 37.00000000 37.01905287
b3 9×9×3 0.38001976 72.18827228 72.56829204
stress -0.0092 -0.0138 -0.0225 0.4659 0.0000 0.0000
Na1 0.00000 0.00355 -0.00065
Na2 0.00000 0.00205 -0.00063
Zn1 0.00000 -0.04833 0.00063
Zn2 0.00000 -0.04519 0.00067
Zn3 0.00000 0.03527 -0.00239
Zn4 0.00000 0.03394 -0.00238
As1 0.00000 -0.03513 0.00356
As2 0.00000 -0.03297 0.00351
Se1 0.00000 0.04179 -0.00117
Se2 0.00000 0.04504 -0.00115

strain yz -2%
b1 9×9×3 -0.00952644 37.00000000 36.99047356
b2 9×9×3 -0.01905287 37.00000000 36.98094713
b3 9×9×3 0.38001976 72.18827228 72.56829204
stress -0.0092 -0.0138 -0.0225 -0.4659 0.0000 0.0000
Na1 0.00000 -0.00205 -0.00063
Na2 0.00000 -0.00355 -0.00065
Zn1 0.00000 0.04519 0.00067
Zn2 0.00000 0.04833 0.00063
Zn3 0.00000 -0.03394 -0.00238
Zn4 0.00000 -0.03527 -0.00239
As1 0.00000 0.03297 0.00351
As2 0.00000 0.03513 0.00356
Se1 0.00000 -0.04504 -0.00115
Se2 0.00000 -0.04179 -0.00117

strain xz +2%
b1 9×9×3 0.01650032 37.00000000 37.01650032
b2 9×9×3 -0.00000000 37.00000000 37.00000000
b3 9×9×3 0.38001978 72.18827228 72.56829206
stress -0.0138 -0.0092 -0.0225 0.0000 0.4659 0.0000
Na1 0.00280 -0.00075 -0.00064
Na2 0.00280 0.00075 -0.00064
Zn1 -0.04676 0.00157 0.00065
Zn2 -0.04676 -0.00157 0.00065
Zn3 0.03460 -0.00066 -0.00238
Zn4 0.03460 0.00066 -0.00238
As1 -0.03405 0.00108 0.00354
As2 -0.03405 -0.00108 0.00354
Se1 0.04341 0.00162 -0.00116
Se2 0.04341 -0.00162 -0.00116

strain xz -2%
b1 9×9×3 -0.01650032 37.00000000 36.98349968
b2 9×9×3 0.00000000 37.00000000 37.00000000
b3 9×9×3 0.38001978 72.18827228 72.56829206
stress -0.0138 -0.0092 -0.0225 0.0000 -0.4659 0.0000
Na1 -0.00280 -0.00075 -0.00064
Na2 -0.00280 0.00075 -0.00064
Zn1 0.04676 0.00157 0.00065
Zn2 0.04676 -0.00157 0.00065
Zn3 -0.03460 -0.00066 -0.00238
Zn4 -0.03460 0.00066 -0.00238
As1 0.03405 0.00108 0.00354
As2 0.03405 -0.00108 0.00354
Se1 -0.04341 0.00162 -0.00116
Se2 -0.04341 -0.00162 -0.00116

strain xy +2%
b1 9×9×3 0.00000000 37.00000000 37.00000000
b2 9×9×3 0.00000000 37.00000000 37.00000000
b3 9×9×3 0.38013959 72.18827228 72.56841187
stress -0.0487 -0.0382 -0.0082 0.0000 0.0000 1.0670
Na1 0.01679 -0.00029 -0.00062
Na2 -0.01679 0.00029 -0.00062
Zn1 -0.01540 0.00241 0.00148
Zn2 0.01540 -0.00241 0.00148
Zn3 -0.17476 0.00644 -0.00238
Zn4 0.17476 -0.00644 -0.00238
As1 0.16577 -0.00625 0.00405
As2 -0.16577 0.00625 0.00405
Se1 -0.02584 0.00217 -0.00253
Se2 0.02584 -0.00217 -0.00253

strain xy -2%
b1 9×9×3 -0.00000000 37.00000000 37.00000000
b2 9×9×3 -0.00000000 37.00000000 37.00000000
b3 9×9×3 0.38013960 72.18827228 72.56841188
stress -0.0487 -0.0382 -0.0082 0.0000 0.0000 -1.0670
Na1 -0.01679 -0.00029 -0.00062
Na2 0.01679 0.00029 -0.00062
Zn1 0.01540 0.00241 0.00148
Zn2 -0.01540 -0.00241 0.00148
Zn3 0.17476 0.00644 -0.00238
Zn4 -0.17476 -0.00644 -0.00238
As1 -0.16577 -0.00625 0.00405
As2 0.16577 0.00625 0.00405
Se1 0.02584 0.00217 -0.00253
Se2 -0.02584 -0.00217 -0.00253
```

A change of one cycle is a polarisation of one electron's charge times that vector over the volume. For the strain zz the phases change by 0.00000, 0.00000, -0.00513 over 2%. Multiplying by the unstrained vectors, dividing by 212.44 Å³ and by the strain, and taking 1 e/Å² as 16.022 C/m² gives 0.000, 0.000, -0.284 C/m² along x, y and z. Here and below a 3×6 matrix has the polarisation along x, y and z as rows and the strains xx, yy, zz, yz, xz and xy as columns. With the atoms held, and averaged over the symmetry, the piezoelectric tensor e in C/m² is:

```
 0.000   0.000   0.000   0.000   0.254   0.000
 0.000   0.000   0.000   0.254   0.000   0.000
 0.207   0.207  -0.284   0.000   0.000   0.000
```

Real atoms don't stay put. The strain's forces on them, Λ, shift them by Φ⁻¹Λ, where Φ is the force constants, and the Born charges turn those shifts into a polarisation. The shifts, in Å for a strain of 1, are the following for one atom of each site, along x, y and z:

| Site | xx | yy | zz | yz | xz | xy |
| --- | --- | --- | --- | --- | --- | --- |
| Na1 | 0.00 1.72 0.23 | 0.00 -1.72 0.23 | 0.00 0.00 0.19 | 0.00 0.19 0.00 | 0.19 0.00 0.00 | 1.72 0.00 0.00 |
| Zn1 | 0.00 0.78 -0.51 | 0.00 -0.77 -0.51 | 0.00 0.00 0.67 | 0.00 -0.61 0.00 | -0.61 0.00 0.00 | 0.78 0.00 0.00 |
| Zn3 | 0.00 -1.55 0.87 | 0.00 1.55 0.87 | 0.00 0.00 -0.78 | 0.00 0.20 0.00 | 0.20 0.00 0.00 | -1.55 0.00 0.00 |
| As1 | 0.00 -0.67 -0.52 | 0.00 0.67 -0.52 | 0.00 0.00 -1.04 | 0.00 0.04 0.00 | 0.04 0.00 0.00 | -0.67 0.00 0.00 |
| Se1 | 0.00 -1.18 -0.07 | 0.00 1.18 -0.07 | 0.00 0.00 0.96 | 0.00 0.18 0.00 | 0.18 0.00 0.00 | -1.18 0.00 0.00 |

They add this to e, in C/m²:

```
 0.000   0.000   0.000   0.000  -0.182   0.000
 0.000   0.000   0.000  -0.182   0.000   0.000
 0.142   0.142   0.131   0.000   0.000   0.000
```

So the whole tensor is:

```
 0.000   0.000   0.000   0.000   0.072   0.000
 0.000   0.000   0.000   0.072   0.000   0.000
 0.349   0.349  -0.153   0.000   0.000   0.000
```

Its largest entry has a size of 0.35 ± 0.01 C/m². Worked out again, it changes by 0.001 with every frequency raised by 0.26%, as the tests moved the first frozen mode, with its noise added in quadrature; by 0.007 with the Born charges raised by the program's estimate of their error. In quadrature those give 0.007. With the field's response in HSE06 instead it is 0.35 C/m², which the error bar leaves out.

The same shifts lower the elastic constants by ΛᵀΦ⁻¹Λ/V, from a mean of 125.5 GPa for C₁₁, C₂₂ and C₃₃ with the atoms held to 101.7. At zero field, in GPa, they are:

```
123.5   48.1   18.5    0.0    0.0    0.0
 48.1  123.5   18.5    0.0    0.0    0.0
 18.5   18.5   58.2    0.0    0.0    0.0
  0.0    0.0    0.0   20.1    0.0    0.0
  0.0    0.0    0.0    0.0   20.1    0.0
  0.0    0.0    0.0    0.0    0.0   37.7
```

The response to a stress is d = e C⁻¹, in pC/N:

```
 0.00   0.00   0.00   0.00   3.61   0.00
 0.00   0.00   0.00   3.61   0.00   0.00
 2.49   2.49  -4.21   0.00   0.00   0.00
```

Over all directions, the largest longitudinal coefficient, the charge on two faces for a force across them, is 4.2 ± 0.1 pC/N, along (0.00, 0.00, -1.00). Worked out again, it changes by 0.09 with the Born charges raised by the program's estimate of their error. With the field's response in HSE06 instead it is 4.2 pC/N, which the error bar leaves out. The strained cells' mesh, cutoff and step weren't tested, and aren't in these error bars. In Kelvin's form, which doubles the shear constants, the lowest eigenvalue of the elastic constants is 40.1 GPa.

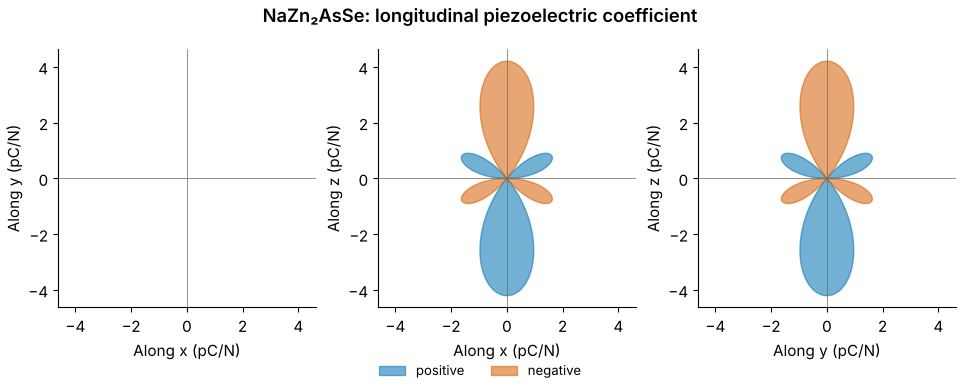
The longitudinal piezoelectric coefficient of polymorph S233 of NaZn2AsSe in the three Cartesian planes. The distance from the centre is its size along that direction, and the colour its sign. A plane that looks empty has almost none.

### Polarisation

The point group 6mm is polar. A polarisation has a meaning only against a non-polar reference, and the nearest centrosymmetric arrangement that was found in this cell needs an atom to move by 1.10 Å, so none is given.

### Second harmonics

Third-order perturbation theory in r²SCAN gives the electrons' static second-order susceptibility, half of which is the second-harmonic tensor. In pm/V, with the harmonic's polarisation as rows and the pump's pairs xx, yy, zz, yz, xz and xy as columns, it returned the susceptibility:

```
  0.0000    0.0000    0.0000    0.0000  -19.5366    0.0000
  0.0000    0.0000    0.0000  -19.5366    0.0000    0.0000
-19.5366  -19.5366   82.6188    0.0000    0.0000    0.0000
```

Halved and averaged over the symmetry, that is:

```
 0.000   0.000   0.000   0.000  -9.768   0.000
 0.000   0.000   0.000  -9.768   0.000   0.000
-9.768  -9.768  41.309   0.000   0.000   0.000
```

The largest static second-harmonic coefficient is d₃₃ = 41 ± 36 pm/V, and the root mean square for a powder is 17.3. That error bar is the program's own bound, by which they aren't converged. These are the limits at long wavelength. The indices' dispersion, which decides whether the phases can be matched, isn't included.

The error bars are numerical, and rounded up. They leave out the functional's own error, which is usually the larger, and all effects of temperature.


```
Our DFT code, r²SCAN+rVV10, the stress and forces of a strained cell: 10 atoms (P6_3mc at rest), 9×9×3 k-points, 500 eV, 52 s (median of 11 runs) on 16 CPU threads (Intel(R) Xeon(R) Processor @ 2.30GHz)
Our DFT code, r²SCAN+rVV10, the stress and forces of a strained cell: 10 atoms (P6_3mc at rest), 9×9×3 k-points, 500 eV, 73 s on 16 CPU threads (Intel(R) Xeon(R) Processor)
```

### Limits

All values are at 0 K, for a single domain.

## Infrared spectrum and reflectivity: polymorph S233 of NaZn2AsSe

### The lines

A vibration absorbs infrared light if it moves charge. Its dipole p is the sum over the atoms of the Born charge times the mass-weighted eigenvector over the root of the mass. The modes are from r²SCAN+rVV10 and the Born charges from r²SCAN, both in our DFT code. A line's strength, averaged over directions, is 974.88 |p|² in km/mol of cells, with p in e/√amu. For the strongest, at 154 cm⁻¹ (E1), that is 974.88 × 0.85236 = 831.0 km/mol, or 415.5 for each of the cell's 2 formula units.

| cm⁻¹ | µm | Symmetry | Strength (km/mol per formula unit) | Share of all (%) | Share along x, y, z (%) | Kinetic energy and motion |
| --- | --- | --- | --- | --- | --- | --- |
| 58.0 | 172.3 | E1 (⊥ c) | 0.0832 | 0.0 | 50 50 0 | Zn 50%, As 26%, Se 23% |
| 71.0 | 140.9 | A1 (∥ c) | 12.7 | 1.4 | 0 0 100 | Zn 83% |
| 130.0 | 76.9 | E1 (⊥ c) | 6.67 | 0.7 | 50 50 0 | Na 77%, Zn 19% |
| 146.7 | 68.1 | A1 (∥ c) | 27.3 | 2.9 | 0 0 100 | Se 64%, As 26% |
| 153.5 | 65.1 | E1 (⊥ c) | 415 | 44.6 | 50 50 0 | Se 49%, Zn 36%, Na 15% |
| 174.3 | 57.4 | A1 (∥ c) | 172 | 18.5 | 0 0 100 | Na 80%, As 16% |
| 216.8 | 46.1 | A1 (∥ c) | 20.8 | 2.2 | 0 0 100 | Zn 63%, As 25%; stretches Zn–As |
| 282.3 | 35.4 | E1 (⊥ c) | 277 | 29.7 | 50 50 0 | Zn 52%, As 48%; stretches Zn–As |

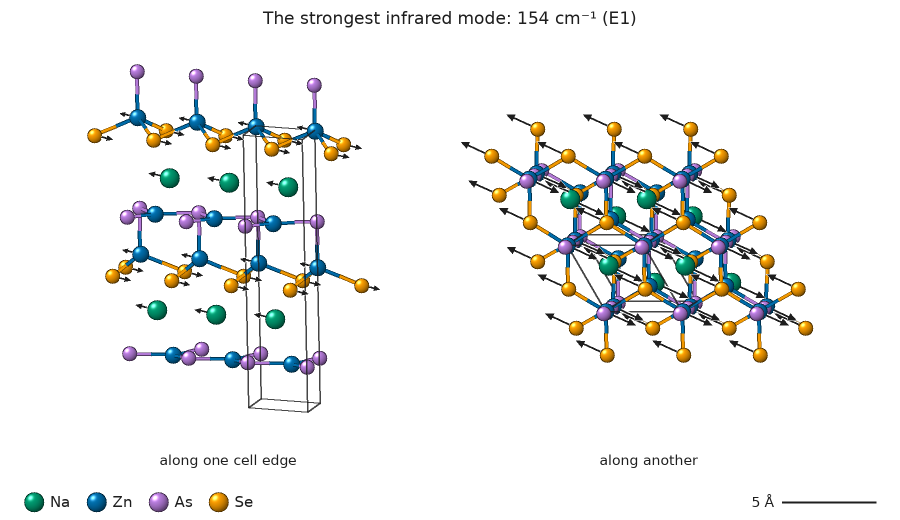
The strongest infrared mode of polymorph S233 of NaZn2AsSe, at 154 cm⁻¹ (E1). Its kinetic energy and motion: Se 49%, Zn 36%, Na 15%. One of its partners is drawn. The arrows give the atoms' displacements, much enlarged and seen along two edges of the cell. Those under 15% of the largest are left out.

### The spectrum

A line's oscillator tensor is S(αβ) = 4π(e²/4πε₀) p(α) p(β)/V, with e²/4πε₀ = 14.400 eV Å and V = 212.44 Å³, times 521.47² to put it in cm⁻². With ε∞, from the permittivity's run, in the last row:

| cm⁻¹ | S xx | yy | zz | yz | xz | xy |
| --- | --- | --- | --- | --- | --- | --- |
| 58.0 | 20 | 20 | 0 | 0 | 0 | 0 |
| 71.0 | 0 | 0 | 6023 | 0 | 0 | 0 |
| 130.0 | 1585 | 1585 | 0 | 0 | 0 | 0 |
| 146.7 | 0 | 0 | 12959 | 0 | 0 | 0 |
| 153.5 | 98716 | 98716 | 0 | 0 | 0 | 0 |
| 174.3 | 0 | 0 | 81826 | 0 | 0 | 0 |
| 216.8 | 0 | 0 | 9875 | 0 | 0 | 0 |
| 282.3 | 65793 | 65793 | 0 | 0 | 0 | 0 |
| ε∞ | 8.325 | 8.325 | 5.808 | 0.000 | 0.000 | 0.000 |

Each line is a damped oscillator, which adds S/(ω₀² − ω² − iγω) to ε∞. A harmonic calculation gives no γ, so for drawing and tabulating the curves it is set to 3 cm⁻¹ plus 2% of ω₀, which is a setting and not a result. The peaks' heights rest on that, and their areas don't. With the complex index N = √ε, the reflectivity at normal incidence is |(N − 1)/(N + 1)|² and the absorption coefficient is 4πω Im N, with ω in cm⁻¹. Where a line is strong enough for its longitudinal frequency to lie well above it compared with the damping, the real part of the permittivity along its polarisation is negative over much of the range between the two, so light of that polarisation is strongly reflected there (a reststrahlen band), with a peak reflectivity that depends on the assumed damping.

| cm⁻¹ | ε xx (real, imaginary) | ε yy (real, imaginary) | ε zz (real, imaginary) | Reflectivity along x, y, z (%) | Mean absorption (cm⁻¹) |
| --- | --- | --- | --- | --- | --- |
| 4 | 13.44, 0.00 | 13.44, 0.00 | 10.51, 0.01 | 32.6 32.6 27.9 | 0.0410 |
| 8 | 13.45, 0.01 | 13.45, 0.01 | 10.53, 0.01 | 32.7 32.7 28.0 | 0.165 |
| 12 | 13.47, 0.01 | 13.47, 0.01 | 10.56, 0.02 | 32.7 32.7 28.0 | 0.376 |
| 16 | 13.49, 0.02 | 13.49, 0.02 | 10.60, 0.03 | 32.7 32.7 28.1 | 0.681 |
| 20 | 13.52, 0.02 | 13.52, 0.02 | 10.66, 0.04 | 32.8 32.8 28.2 | 1.09 |
| 24 | 13.55, 0.03 | 13.55, 0.03 | 10.73, 0.05 | 32.8 32.8 28.3 | 1.62 |
| 28 | 13.60, 0.04 | 13.60, 0.04 | 10.83, 0.06 | 32.9 32.9 28.5 | 2.29 |
| 32 | 13.65, 0.04 | 13.65, 0.04 | 10.94, 0.08 | 32.9 32.9 28.7 | 3.14 |
| 36 | 13.71, 0.05 | 13.71, 0.05 | 11.08, 0.10 | 33.0 33.0 28.9 | 4.23 |
| 40 | 13.77, 0.06 | 13.77, 0.06 | 11.27, 0.12 | 33.1 33.1 29.3 | 5.64 |
| 44 | 13.85, 0.06 | 13.85, 0.06 | 11.50, 0.16 | 33.2 33.2 29.7 | 7.53 |
| 48 | 13.94, 0.07 | 13.94, 0.07 | 11.81, 0.21 | 33.4 33.4 30.2 | 10.2 |
| 52 | 14.05, 0.09 | 14.05, 0.09 | 12.23, 0.30 | 33.5 33.5 30.8 | 14.5 |
| 56 | 14.17, 0.13 | 14.17, 0.13 | 12.86, 0.46 | 33.7 33.7 31.8 | 23.3 |
| 60 | 14.21, 0.14 | 14.21, 0.14 | 13.87, 0.81 | 33.7 33.7 33.3 | 36.8 |
| 64 | 14.36, 0.12 | 14.36, 0.12 | 15.77, 1.84 | 33.9 33.9 35.9 | 70.4 |
| 68 | 14.52, 0.13 | 14.52, 0.13 | 19.53, 7.05 | 34.1 34.1 41.6 | 233 |
| 72 | 14.70, 0.14 | 14.70, 0.14 | 2.82, 15.62 | 34.4 34.4 46.8 | 782 |
| 76 | 14.89, 0.16 | 14.89, 0.16 | 3.45, 3.15 | 34.6 34.6 16.9 | 262 |
| 80 | 15.11, 0.18 | 15.11, 0.18 | 6.18, 1.18 | 34.9 34.9 18.7 | 94.2 |
| 84 | 15.36, 0.20 | 15.36, 0.20 | 7.57, 0.65 | 35.2 35.2 21.9 | 59.4 |
| 88 | 15.64, 0.23 | 15.64, 0.23 | 8.43, 0.44 | 35.6 35.6 23.8 | 49.5 |
| 92 | 15.96, 0.26 | 15.96, 0.26 | 9.05, 0.35 | 36.0 36.0 25.1 | 48.0 |
| 96 | 16.32, 0.30 | 16.32, 0.30 | 9.55, 0.31 | 36.4 36.4 26.1 | 50.5 |
| 100 | 16.75, 0.35 | 16.75, 0.35 | 10.00, 0.30 | 36.9 36.9 27.0 | 56.0 |
| 104 | 17.25, 0.42 | 17.25, 0.42 | 10.43, 0.30 | 37.5 37.5 27.8 | 64.3 |
| 108 | 17.85, 0.50 | 17.85, 0.50 | 10.85, 0.32 | 38.1 38.1 28.6 | 75.7 |
| 112 | 18.57, 0.61 | 18.57, 0.61 | 11.31, 0.35 | 38.9 38.9 29.3 | 91.5 |
| 116 | 19.47, 0.77 | 19.47, 0.77 | 11.80, 0.40 | 39.8 39.8 30.2 | 114 |
| 120 | 20.61, 1.02 | 20.61, 1.02 | 12.37, 0.47 | 40.9 40.9 31.1 | 147 |
| 124 | 22.14, 1.50 | 22.14, 1.50 | 13.05, 0.58 | 42.2 42.2 32.1 | 207 |
| 128 | 23.98, 2.92 | 23.98, 2.92 | 13.88, 0.74 | 43.9 43.9 33.3 | 373 |
| 132 | 24.15, 3.52 | 24.15, 3.52 | 14.98, 1.03 | 44.1 44.1 34.8 | 468 |
| 136 | 27.52, 3.49 | 27.52, 3.49 | 16.53, 1.60 | 46.4 46.4 36.8 | 490 |
| 140 | 32.62, 5.26 | 32.62, 5.26 | 18.94, 3.09 | 49.6 49.6 39.6 | 746 |
| 144 | 40.80, 9.89 | 40.80, 9.89 | 21.76, 8.93 | 53.9 53.9 44.1 | 1493 |
| 148 | 54.98, 24.71 | 54.98, 24.71 | 10.10, 13.65 | 60.3 60.3 41.9 | 3168 |
| 152 | 52.57, 84.91 | 52.57, 84.91 | 10.70, 5.09 | 70.5 70.5 31.4 | 6675 |
| 156 | -41.59, 63.41 | -41.59, 63.41 | 14.90, 3.61 | 80.6 80.6 35.5 | 10317 |
| 160 | -30.27, 19.06 | -30.27, 19.06 | 19.26, 4.27 | 83.5 83.5 40.3 | 8027 |
| 164 | -17.86, 8.23 | -17.86, 8.23 | 25.10, 6.98 | 83.2 83.2 45.6 | 6426 |
| 168 | -10.80, 4.49 | -10.80, 4.49 | 34.30, 15.46 | 80.9 80.9 52.6 | 5627 |
| 172 | -6.44, 2.82 | -6.44, 2.82 | 39.40, 48.31 | 76.1 76.1 63.2 | 6178 |
| 176 | -3.50, 1.94 | -3.50, 1.94 | -24.19, 57.06 | 66.7 66.7 75.7 | 7696 |
| 180 | -1.41, 1.42 | -1.41, 1.42 | -25.38, 17.91 | 46.8 46.8 81.0 | 5972 |
| 184 | 0.17, 1.09 | 0.17, 1.09 | -15.82, 7.45 | 13.6 13.6 82.0 | 4194 |
| 188 | 1.41, 0.87 | 1.41, 0.87 | -10.07, 4.02 | 3.5 3.5 81.0 | 3096 |
| 192 | 2.41, 0.71 | 2.41, 0.71 | -6.46, 2.55 | 5.6 5.6 77.9 | 2446 |
| 196 | 3.23, 0.60 | 3.23, 0.60 | -3.96, 1.82 | 8.6 8.6 71.4 | 1948 |
| 200 | 3.93, 0.52 | 3.93, 0.52 | -2.07, 1.46 | 11.1 11.1 57.2 | 1490 |
| 204 | 4.54, 0.46 | 4.54, 0.46 | -0.48, 1.37 | 13.2 13.2 27.6 | 1023 |
| 208 | 5.07, 0.41 | 5.07, 0.41 | 1.04, 1.63 | 14.9 14.9 9.2 | 741 |
| 212 | 5.55, 0.38 | 5.55, 0.38 | 2.59, 2.90 | 16.4 16.4 15.2 | 857 |
| 216 | 5.99, 0.36 | 5.99, 0.36 | 1.38, 6.44 | 17.7 17.7 31.0 | 1591 |
| 220 | 6.40, 0.34 | 6.40, 0.34 | -2.36, 3.84 | 18.8 18.8 45.3 | 1832 |
| 224 | 6.79, 0.34 | 6.79, 0.34 | -1.33, 1.58 | 19.9 19.9 43.4 | 1345 |
| 228 | 7.17, 0.34 | 7.17, 0.34 | -0.29, 0.87 | 20.9 20.9 26.3 | 864 |
| 232 | 7.55, 0.35 | 7.55, 0.35 | 0.45, 0.58 | 21.8 21.8 6.0 | 491 |
| 236 | 7.94, 0.37 | 7.94, 0.37 | 1.00, 0.43 | 22.7 22.7 1.1 | 337 |
| 240 | 8.34, 0.40 | 8.34, 0.40 | 1.43, 0.34 | 23.6 23.6 1.3 | 281 |
| 244 | 8.77, 0.45 | 8.77, 0.45 | 1.79, 0.28 | 24.6 24.6 2.3 | 261 |
| 248 | 9.26, 0.52 | 9.26, 0.52 | 2.09, 0.23 | 25.6 25.6 3.4 | 263 |
| 252 | 9.81, 0.63 | 9.81, 0.63 | 2.34, 0.20 | 26.7 26.7 4.5 | 282 |
| 256 | 10.48, 0.80 | 10.48, 0.80 | 2.56, 0.18 | 28.0 28.0 5.4 | 322 |
| 260 | 11.31, 1.06 | 11.31, 1.06 | 2.76, 0.15 | 29.5 29.5 6.2 | 393 |
| 264 | 12.41, 1.50 | 12.41, 1.50 | 2.94, 0.14 | 31.3 31.3 6.9 | 515 |
| 268 | 13.94, 2.33 | 13.94, 2.33 | 3.09, 0.12 | 33.8 33.8 7.6 | 738 |
| 272 | 16.18, 4.11 | 16.18, 4.11 | 3.24, 0.11 | 37.2 37.2 8.2 | 1191 |
| 276 | 19.22, 8.72 | 19.22, 8.72 | 3.37, 0.10 | 42.2 42.2 8.7 | 2276 |
| 280 | 17.84, 21.12 | 17.84, 21.12 | 3.48, 0.09 | 50.0 50.0 9.1 | 5224 |
| 284 | -2.46, 23.34 | -2.46, 23.34 | 3.59, 0.09 | 58.1 58.1 9.6 | 8594 |
| 288 | -6.13, 9.86 | -6.13, 9.86 | 3.69, 0.08 | 58.4 58.4 10.0 | 7209 |
| 292 | -3.11, 4.50 | -3.11, 4.50 | 3.78, 0.07 | 49.7 49.7 10.3 | 5088 |
| 296 | -0.77, 2.48 | -0.77, 2.48 | 3.87, 0.07 | 30.5 30.5 10.6 | 3235 |
| 300 | 0.81, 1.55 | 0.81, 1.55 | 3.95, 0.06 | 9.7 9.7 10.9 | 1746 |
| 304 | 1.91, 1.07 | 1.91, 1.07 | 4.02, 0.06 | 5.4 5.4 11.2 | 967 |
| 308 | 2.71, 0.78 | 2.71, 0.78 | 4.09, 0.05 | 6.9 6.9 11.4 | 620 |
| 312 | 3.32, 0.59 | 3.32, 0.59 | 4.16, 0.05 | 8.9 8.9 11.7 | 439 |
| 316 | 3.81, 0.47 | 3.81, 0.47 | 4.22, 0.05 | 10.6 10.6 11.9 | 332 |
| 320 | 4.20, 0.38 | 4.20, 0.38 | 4.27, 0.04 | 11.9 11.9 12.1 | 263 |
| 324 | 4.52, 0.31 | 4.52, 0.31 | 4.33, 0.04 | 13.1 13.1 12.3 | 215 |
| 328 | 4.80, 0.27 | 4.80, 0.27 | 4.38, 0.04 | 14.0 14.0 12.5 | 180 |
| 332 | 5.03, 0.23 | 5.03, 0.23 | 4.42, 0.04 | 14.7 14.7 12.6 | 154 |
| 336 | 5.24, 0.20 | 5.24, 0.20 | 4.47, 0.04 | 15.4 15.4 12.8 | 133 |
| 340 | 5.42, 0.17 | 5.42, 0.17 | 4.51, 0.03 | 15.9 15.9 13.0 | 117 |
| 344 | 5.58, 0.15 | 5.58, 0.15 | 4.55, 0.03 | 16.4 16.4 13.1 | 105 |

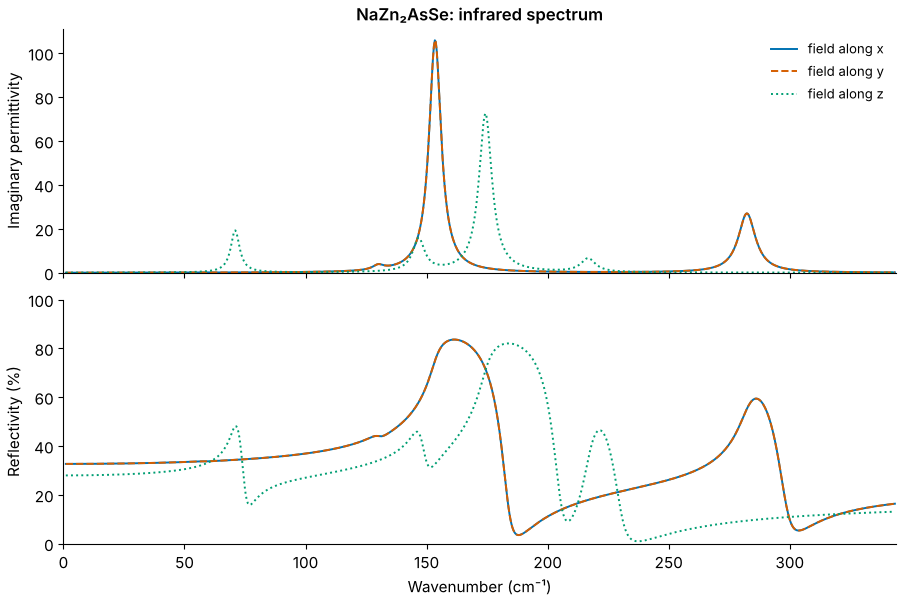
The imaginary permittivity (top) and the reflectivity at normal incidence (bottom) of polymorph S233 of NaZn2AsSe, for light polarised along each Cartesian axis. Each line has an assumed width of 3 cm⁻¹ plus 2% of its frequency.

Without damping, the widest bands of negative permittivity are 154–184 cm⁻¹ along x and y; 175–205 cm⁻¹ along z.

### Error bars

The whole strength is 932 ± 93 km/mol per formula unit. Worked out again, it changes by 92.0 with the Born charges raised by the program's estimate of their error. With the field's response in HSE06 instead it is 947 km/mol per formula unit, which the error bar leaves out.

The error bars are numerical, and rounded up. They leave out the functional's own error, which is usually the larger, and all effects of temperature.

### Limits

Widths are assumed. Overtones, combinations, free carriers and the shifts that a powder's grains cause are left out.

## Phonon polaritons: polymorph S233 of NaZn2AsSe

The modes are from r²SCAN+rVV10, and the response to a field from r²SCAN, in our DFT code.

Light and a polar vibration of the same frequency mix into a phonon polariton. Its wave vector is k = 2πν√ε(ν), where ε(ν) is ε∞ plus each mode's S/(ν₀² − ν²). The strengths S follow from the Born charges and the modes, and are printed in the log of the infrared spectrum.

With ε∞ of 8.325, 8.325 and 5.808 along x, y and z, and without damping, these give the following. A dash marks a negative permittivity, at which no wave travels.

| cm⁻¹ | ε xx | ε yy | ε zz | k/2π along x, y, z's fields (cm⁻¹) |
| --- | --- | --- | --- | --- |
| 5.4 | 13.44 | 13.44 | 10.52 | 20 20 18 |
| 10.4 | 13.46 | 13.46 | 10.55 | 38 38 34 |
| 15.4 | 13.48 | 13.48 | 10.60 | 57 57 50 |
| 20.4 | 13.52 | 13.52 | 10.67 | 75 75 67 |
| 25.4 | 13.57 | 13.57 | 10.76 | 94 94 83 |
| 30.4 | 13.63 | 13.63 | 10.89 | 112 112 100 |
| 35.4 | 13.70 | 13.70 | 11.06 | 131 131 118 |
| 40.4 | 13.78 | 13.78 | 11.29 | 150 150 136 |
| 45.4 | 13.88 | 13.88 | 11.61 | 169 169 155 |
| 50.4 | 14.01 | 14.01 | 12.06 | 189 189 175 |
| 55.4 | 14.18 | 14.18 | 12.79 | 209 209 198 |
| 60.4 | 14.19 | 14.19 | 14.16 | 228 228 227 |
| 65.4 | 14.42 | 14.42 | 17.87 | 248 248 276 |
| 70.4 | 14.63 | 14.63 | 86.02 | 269 269 653 |
| 75.4 | 14.86 | 14.86 | 0.91 | 291 291 72 |
| 80.4 | 15.14 | 15.14 | 6.12 | 313 313 199 |
| 85.4 | 15.46 | 15.46 | 7.84 | 336 336 239 |
| 90.4 | 15.83 | 15.83 | 8.79 | 360 360 268 |
| 95.4 | 16.28 | 16.28 | 9.47 | 385 385 294 |
| 100.4 | 16.81 | 16.81 | 10.04 | 412 412 318 |
| 105.4 | 17.47 | 17.47 | 10.58 | 441 441 343 |
| 110.4 | 18.30 | 18.30 | 11.13 | 472 472 368 |
| 115.4 | 19.38 | 19.38 | 11.74 | 508 508 395 |
| 120.4 | 20.86 | 20.86 | 12.46 | 550 550 425 |
| 125.4 | 23.27 | 23.27 | 13.37 | 605 605 459 |
| 130.4 | 7.89 | 7.89 | 14.61 | 366 366 498 |
| 135.4 | 27.12 | 27.12 | 16.53 | 705 705 551 |
| 140.4 | 34.41 | 34.41 | 20.53 | 824 824 636 |
| 145.4 | 49.63 | 49.63 | 47.54 | 1024 1024 1003 |
| 150.4 | 112.56 | 112.56 | 4.45 | 1596 1596 317 |
| 155.4 | -162.72 | -162.72 | 14.07 | – – 583 |
| 160.4 | -36.49 | -36.49 | 20.43 | – – 725 |
| 165.4 | -16.67 | -16.67 | 30.77 | – – 917 |
| 170.4 | -8.58 | -8.58 | 64.68 | – – 1370 |
| 175.4 | -4.18 | -4.18 | -215.18 | – – – |
| 180.4 | -1.39 | -1.39 | -32.94 | – – – |
| 185.4 | 0.54 | 0.54 | -15.18 | 137 137 – |
| 190.4 | 1.97 | 1.97 | -8.31 | 267 267 – |
| 195.4 | 3.08 | 3.08 | -4.54 | 343 343 – |
| 200.4 | 3.97 | 3.97 | -1.99 | 399 399 – |
| 205.4 | 4.71 | 4.71 | 0.14 | 446 446 78 |
| 210.4 | 5.35 | 5.35 | 2.83 | 487 487 354 |
| 215.4 | 5.92 | 5.92 | 16.94 | 524 524 887 |
| 220.4 | 6.44 | 6.44 | -5.50 | 559 559 – |
| 225.4 | 6.93 | 6.93 | -1.36 | 593 593 – |
| 230.4 | 7.41 | 7.41 | 0.05 | 627 627 51 |
| 235.4 | 7.89 | 7.89 | 0.86 | 661 661 219 |
| 240.4 | 8.40 | 8.40 | 1.44 | 697 697 288 |
| 245.4 | 8.97 | 8.97 | 1.88 | 735 735 336 |
| 250.4 | 9.64 | 9.64 | 2.23 | 777 777 374 |
| 255.4 | 10.47 | 10.47 | 2.52 | 826 826 406 |
| 260.4 | 11.59 | 11.59 | 2.77 | 887 887 433 |
| 265.4 | 13.29 | 13.29 | 2.99 | 967 967 459 |
| 270.4 | 16.29 | 16.29 | 3.18 | 1091 1091 482 |
| 275.4 | 23.46 | 23.46 | 3.34 | 1334 1334 503 |
| 280.4 | 67.46 | 67.46 | 3.49 | 2303 2303 524 |
| 285.4 | -31.01 | -31.01 | 3.62 | – – 543 |
| 290.4 | -7.54 | -7.54 | 3.74 | – – 562 |
| 295.4 | -1.95 | -1.95 | 3.85 | – – 580 |
| 300.4 | 0.58 | 0.58 | 3.95 | 228 228 597 |
| 305.4 | 2.04 | 2.04 | 4.04 | 436 436 614 |
| 310.4 | 3.00 | 3.00 | 4.13 | 537 537 631 |
| 315.4 | 3.68 | 3.68 | 4.21 | 605 605 647 |
| 320.4 | 4.19 | 4.19 | 4.28 | 656 656 663 |
| 325.4 | 4.60 | 4.60 | 4.34 | 698 698 678 |
| 330.4 | 4.92 | 4.92 | 4.41 | 733 733 693 |
| 335.4 | 5.19 | 5.19 | 4.46 | 764 764 709 |
| 340.4 | 5.42 | 5.42 | 4.52 | 793 793 723 |
| 345.4 | 5.62 | 5.62 | 4.57 | 819 819 738 |
| 350.4 | 5.79 | 5.79 | 4.61 | 843 843 753 |
| 355.4 | 5.94 | 5.94 | 4.66 | 866 866 767 |
| 360.4 | 6.07 | 6.07 | 4.70 | 888 888 781 |
| 365.4 | 6.19 | 6.19 | 4.74 | 909 909 795 |
| 370.4 | 6.30 | 6.30 | 4.78 | 930 930 809 |

Where some of the whole tensor's principal values are negative and others positive the crystal is hyperbolic, and guides light on cones. These are the ranges over which the number of negative values stays the same, leaving out those narrower than 3 cm⁻¹:

| From (cm⁻¹) | To (cm⁻¹) | Signs |
| --- | --- | --- |
| 71 | 75 | one principal value negative |
| 154 | 174 | two negative |
| 174 | 184 | all three negative |
| 184 | 205 | one principal value negative |
| 217 | 230 | one principal value negative |
| 282 | 299 | two negative |

A flat face binds a surface polariton near where ε rises through −1, and a small sphere resonates where it rises through −2. Taking each axis as if it were isotropic, and leaving out crossings that lie within 1 cm⁻¹ of a mode with strength along that axis:

| Axis | ε = −1 (cm⁻¹) | ε = −2 (cm⁻¹) |
| --- | --- | --- |
| x | 181, 297 | 179, 295 |
| y | 181, 297 | 179, 295 |
| z | 75, 149, 203, 226 | 74, 149, 200, 224 |

With a break of under 0.5 cm⁻¹ taken as none, the widest band in which ε is under −1 is 153.6–181.3 cm⁻¹ along x, 153.6–181.3 cm⁻¹ along y and 174.3–202.7 cm⁻¹ along z. Such a band can end within 1 cm⁻¹ of a mode, and so at a crossing that the table leaves out.

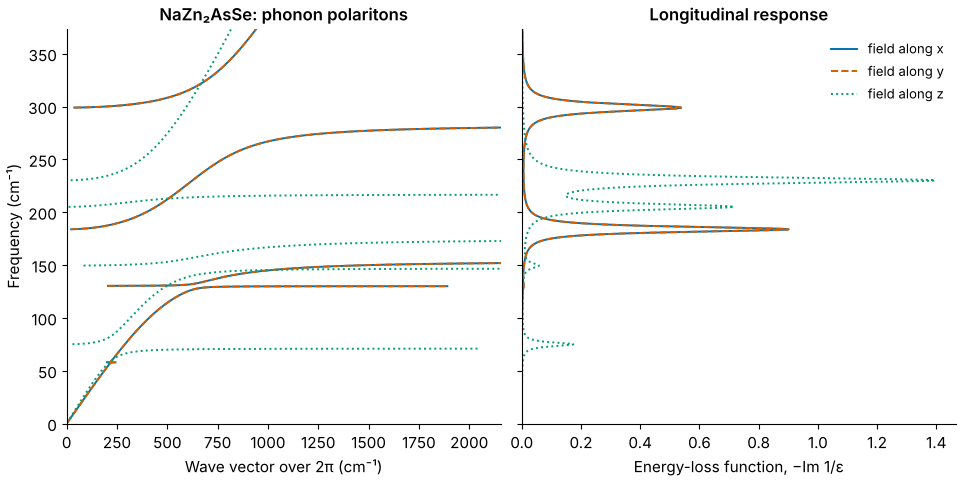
Left: the dispersion of light in polymorph S233 of NaZn2AsSe, without damping, for a field along each Cartesian axis. No wave travels where a curve is missing. Right: the energy-loss function with the assumed widths, which peaks at the longitudinal frequencies.

The widest ranges over which it is hyperbolic without a break, on a grid with steps of 0.06 cm⁻¹, are 184–205, 154–174 and 282–299 cm⁻¹.

## Isotope shifts of the vibrations: polymorph S233 of NaZn2AsSe

The modes are from r²SCAN+rVV10, in our DFT code.

Changing an isotope changes the masses and leaves the force constants alone, so the shifts show which atoms each line belongs to. The dynamical matrix was built again from the force constants that were calculated for the vibrations at Γ, with each of the elements below in turn given another mass, and modes were paired by the overlap of their eigenvectors. A star marks a pair whose squared overlap is under 0.7, where the new mass mixes neighbouring modes and the shift means little. The masses are physical constants.

| Element | Usual mass (amu) | Substituted mass (amu) |
| --- | --- | --- |
| Zn | 65.380 | 67.925 |
| Se | 78.971 | 81.917 |

| cm⁻¹ | Symmetry | Zn's share (%), and shift with ⁶⁸Zn (cm⁻¹) | Se's share (%), and shift with ⁸²Se (cm⁻¹) |
| --- | --- | --- | --- |
| 39.7 | E2 | 48, -0.37 | 12, -0.09 |
| 42.7 | E2 | 44, -0.36 | 37, -0.28 |
| 54.7 | B1 | 69, -0.72 | 15, -0.16 |
| 58.0 | E1 | 50, -0.56 | 23, -0.25 |
| 71.0 | A1 | 83, -1.12 | 9, -0.11 |
| 77.5 | B1 | 64, -0.94 | 19, -0.28 |
| 130.0 | E1 | 19, -0.49 | 2, -0.05 |
| 131.1 | E2 | 21, -0.53 | 2, -0.04 |
| 131.5 | B1 | 3, -0.07 | 43, -1.04 |
| 146.7 | A1 | 8, -0.24 | 64, -1.71 |
| 153.4 | E2 | 35, -0.99 | 50, -1.38 |
| 153.5 | E1 | 36, -1.01 | 49, -1.35 |
| 174.3 | A1 | 3, -0.10 | 1, -0.02 |
| 206.6 | B1 | 11, -0.49 | 20, -0.75 |
| 216.8 | A1 | 63, -2.58 | 1, -0.02 |
| 232.1 | B1 | 52, -2.25 | 1, -0.06 |
| 282.3 | E2 | 52, -2.78 | 0, 0.00 |
| 282.3 | E1 | 52, -2.78 | 0, 0.00 |

For a small change of mass, or a mode that the element dominates, and unless the mode mixes with a near one of its own symmetry, a shift is close to ω[√(1 − s(1 − m/m′)) − 1], where m and m′ are the two masses and s is the element's share of the kinetic energy. That is exact for a diatomic molecule, and for any mode to first order in the change of mass. For the mode at 282 cm⁻¹ (E1) with ⁶⁸Zn that is 282.3 × [√(1 − 0.523 × 0.0375) − 1] = -2.78 cm⁻¹, against -2.78 from the whole matrix. The shifts are harmonic, and leave out the change of volume and the disorder of a mixture of isotopes.

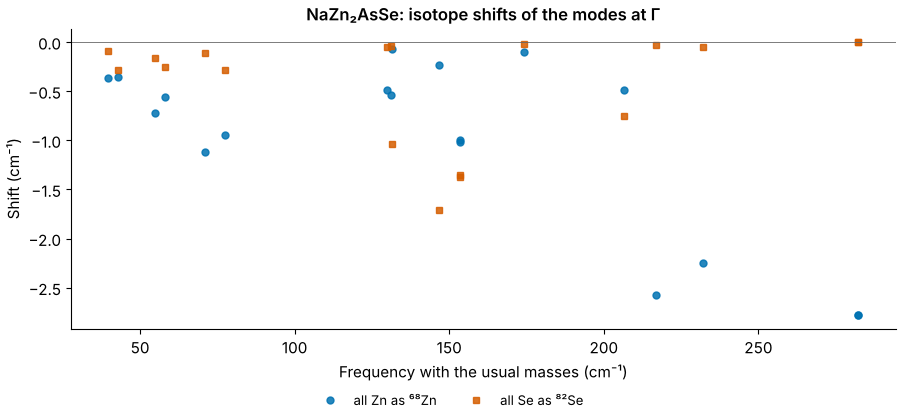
How far each real mode at Γ of polymorph S233 of NaZn2AsSe moves when all atoms of one element are given another isotope's mass.

## Thermal expansion and heat capacity of polymorph S233

The phonons here are calculated in the learned interatomic potential that was used for the structure search.

A harmonic crystal doesn't expand. A real one does because its frequencies change with strain, so that straining it can lower the phonons' free energy at the cost of some elastic energy. Two routes are taken. The first expands to first order about the static structure, which gives every direction. The second finds the least of the free energy over several volumes, which also gives the bulk modulus against temperature, but it keeps the static shape of the cell at each volume. Neither includes the change of frequency that the phonons' own amplitudes bring.

### Polymorph S233

The structure (P6_3mc, 10 atoms) was taken from DFT and relaxed again in the learned potential, since phonons need a structure at rest in the forces that are used. Its volume went from 21.185 to 21.467 Å³ per atom, a change of 1.3%, and the furthest that an atom moved within the cell was 0.020 Å. The conventional cell is then a = 4.105, b = 4.105 and c = 14.711 Å, with α = 90.0°, β = 90.0° and γ = 120.0°.

The force constants come from moving each of the 10 atoms of the primitive cell by ±0.02 Å along three axes, in a supercell of 210 atoms whose shortest repeat is 18.3 Å. On a mesh of 20×20×4 wave vectors, which avoids Γ, the frequencies reach 8.81 THz and average 4.42 THz. The lowest is 0.23 THz, so none is imaginary.

The mesh's modes are spread as follows, per atom of the crystal. Each mode is divided among the elements by their shares of its kinetic energy.

| Frequency (THz) | All | Na | Zn | As | Se |
| --- | --- | --- | --- | --- | --- |
| 0.00 to 0.29 | 0.0005 | 0.0000 | 0.0002 | 0.0001 | 0.0001 |
| 0.29 to 0.59 | 0.0031 | 0.0002 | 0.0013 | 0.0008 | 0.0008 |
| 0.59 to 0.88 | 0.0088 | 0.0006 | 0.0038 | 0.0021 | 0.0023 |
| 0.88 to 1.17 | 0.0214 | 0.0014 | 0.0094 | 0.0050 | 0.0055 |
| 1.17 to 1.47 | 0.0531 | 0.0030 | 0.0260 | 0.0118 | 0.0123 |
| 1.47 to 1.76 | 0.1252 | 0.0060 | 0.0593 | 0.0351 | 0.0249 |
| 1.76 to 2.06 | 0.1491 | 0.0064 | 0.0714 | 0.0393 | 0.0321 |
| 2.06 to 2.35 | 0.2606 | 0.0123 | 0.1573 | 0.0410 | 0.0500 |
| 2.35 to 2.64 | 0.1628 | 0.0062 | 0.1050 | 0.0240 | 0.0275 |
| 2.64 to 2.94 | 0.1254 | 0.0079 | 0.0720 | 0.0200 | 0.0254 |
| 2.94 to 3.23 | 0.1020 | 0.0063 | 0.0586 | 0.0131 | 0.0239 |
| 3.23 to 3.52 | 0.0247 | 0.0011 | 0.0143 | 0.0037 | 0.0058 |
| 3.52 to 3.82 | 0.1224 | 0.0740 | 0.0225 | 0.0106 | 0.0153 |
| 3.82 to 4.11 | 0.1969 | 0.1124 | 0.0334 | 0.0183 | 0.0328 |
| 4.11 to 4.41 | 0.1610 | 0.0724 | 0.0285 | 0.0158 | 0.0442 |
| 4.41 to 4.70 | 0.2644 | 0.0801 | 0.0676 | 0.0120 | 0.1048 |
| 4.70 to 4.99 | 0.2124 | 0.0807 | 0.0497 | 0.0118 | 0.0702 |
| 4.99 to 5.29 | 0.1208 | 0.0572 | 0.0273 | 0.0148 | 0.0214 |
| 5.29 to 5.58 | 0.1709 | 0.0331 | 0.0546 | 0.0221 | 0.0611 |
| 5.58 to 5.87 | 0.1101 | 0.0197 | 0.0468 | 0.0177 | 0.0259 |
| 5.87 to 6.17 | 0.0679 | 0.0058 | 0.0329 | 0.0241 | 0.0050 |
| 6.17 to 6.46 | 0.1101 | 0.0070 | 0.0526 | 0.0444 | 0.0062 |
| 6.46 to 6.76 | 0.0223 | 0.0021 | 0.0117 | 0.0075 | 0.0010 |
| 6.76 to 7.05 | 0.0122 | 0.0008 | 0.0069 | 0.0043 | 0.0002 |
| 7.05 to 7.34 | 0.0150 | 0.0003 | 0.0079 | 0.0067 | 0.0001 |
| 7.34 to 7.64 | 0.0300 | 0.0006 | 0.0152 | 0.0141 | 0.0002 |
| 7.64 to 7.93 | 0.0410 | 0.0007 | 0.0203 | 0.0198 | 0.0002 |
| 7.93 to 8.22 | 0.0292 | 0.0004 | 0.0145 | 0.0142 | 0.0002 |
| 8.22 to 8.52 | 0.0729 | 0.0003 | 0.0360 | 0.0364 | 0.0002 |
| 8.52 to 8.81 | 0.2039 | 0.0012 | 0.0929 | 0.1094 | 0.0004 |

#### Heat capacity and entropy

With x = hν/kT, a mode adds k·x²eˣ/(eˣ − 1)² to the heat capacity, k[x/(eˣ − 1) − ln(1 − e⁻ˣ)] to the entropy, and hν/2 + kT ln(1 − e⁻ˣ) to the free energy. These are averaged over the mesh, and given per atom. The mean square frequency is 23.73 THz², which corresponds to a Debye temperature of (h/k)·√(5⟨ν²⟩/3) = 302 K.

| T (K) | Free energy (meV) | Energy (meV) | Entropy (k) | Cv (k) | Cv (J/(g K)) |
| --- | --- | --- | --- | --- | --- |
| 0 | 27.40 | 27.40 | 0.0000 | 0.0000 | 0.0000 |
| 30 | 27.27 | 27.76 | 0.1866 | 0.4678 | 0.0632 |
| 40 | 27.04 | 28.29 | 0.3630 | 0.7746 | 0.1047 |
| 50 | 26.64 | 29.09 | 0.5682 | 1.0713 | 0.1448 |
| 75 | 24.82 | 32.09 | 1.1239 | 1.6738 | 0.2262 |
| 100 | 21.81 | 36.15 | 1.6643 | 2.0728 | 0.2801 |
| 125 | 17.69 | 40.92 | 2.1565 | 2.3301 | 0.3149 |
| 150 | 12.56 | 46.13 | 2.5974 | 2.4994 | 0.3377 |
| 200 | −0.31 | 57.37 | 3.3465 | 2.6951 | 0.3642 |
| 250 | −16.09 | 69.22 | 3.9600 | 2.7971 | 0.3780 |
| 300 | −34.29 | 81.41 | 4.4756 | 2.8559 | 0.3859 |
| 350 | −54.55 | 93.80 | 4.9188 | 2.8927 | 0.3909 |
| 400 | −76.60 | 106.32 | 5.3067 | 2.9171 | 0.3942 |
| 450 | −100.22 | 118.93 | 5.6514 | 2.9341 | 0.3965 |
| 500 | −125.25 | 131.60 | 5.9612 | 2.9464 | 0.3982 |
| 600 | −179.01 | 157.07 | 6.4999 | 2.9626 | 0.4003 |
| 700 | −237.04 | 182.64 | 6.9574 | 2.9724 | 0.4017 |
| 800 | −298.74 | 208.28 | 7.3548 | 2.9788 | 0.4025 |
| 900 | −363.66 | 233.97 | 7.7059 | 2.9832 | 0.4031 |
| 1000 | −431.45 | 259.70 | 8.0204 | 2.9864 | 0.4036 |

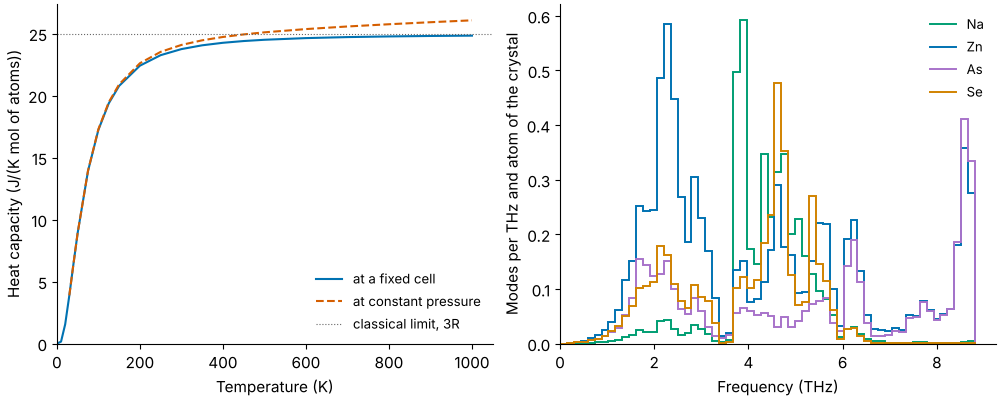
The lattice's heat capacity in S233 (left), and the density of the phonons from which it comes, divided among the elements by their shares of each mode's kinetic energy (right).

#### Stiffness

The cell was strained by ±0.6% in each of the six Voigt directions, with shears as engineering strains, and its atoms were relaxed each time. x, y and z are the Cartesian axes in which the conventional cell's unit vectors are a = (1.000, 0.000, 0.000), b = (−0.500, 0.866, 0.000), c = (0.000, 0.000, 1.000). Stresses are in GPa, and positive in tension.

| Strain | xx | yy | zz | yz | xz | xy | Energy (meV/atom) | Largest shift (Å) |
| --- | --- | --- | --- | --- | --- | --- | --- | --- |
| +xx | 0.712 | 0.281 | 0.105 | 0.000 | 0.000 | 0.000 | 0.288 | 0.011 |
| −xx | −0.737 | −0.291 | −0.108 | 0.000 | 0.000 | 0.000 | 0.295 | 0.011 |
| +yy | 0.279 | 0.714 | 0.105 | 0.000 | 0.000 | 0.000 | 0.289 | 0.011 |
| −yy | −0.293 | −0.734 | −0.108 | 0.000 | 0.000 | 0.000 | 0.294 | 0.011 |
| +zz | 0.104 | 0.104 | 0.341 | 0.000 | 0.000 | 0.000 | 0.138 | 0.007 |
| −zz | −0.110 | −0.110 | −0.349 | 0.000 | 0.000 | 0.000 | 0.140 | 0.006 |
| +yz | 0.000 | 0.000 | −0.002 | 0.118 | 0.000 | 0.000 | 0.047 | 0.003 |
| −yz | 0.000 | 0.000 | −0.002 | −0.118 | 0.000 | 0.000 | 0.047 | 0.003 |
| +xz | 0.000 | 0.000 | −0.002 | 0.000 | 0.118 | 0.000 | 0.047 | 0.003 |
| −xz | 0.000 | 0.000 | −0.002 | 0.000 | −0.118 | 0.000 | 0.047 | 0.003 |
| +xy | 0.000 | −0.002 | 0.000 | 0.000 | 0.000 | 0.219 | 0.088 | 0.011 |
| −xy | 0.000 | −0.002 | 0.000 | 0.000 | 0.000 | −0.219 | 0.088 | 0.011 |

Each column of the stiffness is the difference between two such stresses over 0.012. So C₁₁ = (0.712 − (−0.737))/0.012 = 120.7 GPa. Making the matrix symmetric and giving it the relaxed structure's symmetry changes no entry by more than 0.1 GPa.

| C (GPa) | xx | yy | zz | yz | xz | xy |
| --- | --- | --- | --- | --- | --- | --- |
| xx | 120.7 | 47.7 | 17.8 | 0.0 | 0.0 | 0.0 |
| yy | 47.7 | 120.7 | 17.8 | 0.0 | 0.0 | 0.0 |
| zz | 17.8 | 17.8 | 57.5 | 0.0 | 0.0 | 0.0 |
| yz | 0.0 | 0.0 | 0.0 | 19.6 | 0.0 | 0.0 |
| xz | 0.0 | 0.0 | 0.0 | 0.0 | 19.6 | 0.0 |
| xy | 0.0 | 0.0 | 0.0 | 0.0 | 0.0 | 36.5 |

Its least eigenvalue is 19.6 GPa, so it resists every strain. Its inverse is the compliance S, and one over the sum of S's upper left nine entries is the static bulk modulus under even pressure, 42.6 GPa.

#### Grüneisen parameters

The force constants were calculated again in each of the twelve strained cells. A mode with eigenvector e and angular frequency ω then has γᵢ = −⟨e|∂D/∂εᵢ|e⟩/(2ω²) = −∂ln ω/∂εᵢ, where D is the dynamical matrix, and its volume parameter is the mean of γ along x, y and z. The optical modes at Γ are these. Each tensor is given the relaxed structure's symmetry, since a supercell can have less. Modes within 0.005 THz share their mean. No separate long-range electric term is added to the phonons, so the splitting of longitudinal from transverse optical modes is missing at Γ and rough near it.

| Mode | THz | Mostly | γ xx | γ yy | γ zz | γ volume |
| --- | --- | --- | --- | --- | --- | --- |
| 4 | 1.17 | Zn 48% | 0.99 | 0.99 | 4.64 | 2.21 |
| 5 | 1.17 | Zn 48% | 0.99 | 0.99 | 4.64 | 2.21 |
| 6 | 1.32 | Zn 42% | −0.37 | −0.37 | 0.22 | −0.18 |
| 7 | 1.32 | Zn 42% | −0.37 | −0.37 | 0.22 | −0.18 |
| 8 | 1.66 | Zn 65% | 0.99 | 0.99 | 1.54 | 1.18 |
| 9 | 1.78 | Zn 49% | 0.17 | 0.17 | 1.71 | 0.68 |
| 10 | 1.78 | Zn 49% | 0.17 | 0.17 | 1.71 | 0.68 |
| 11 | 2.21 | Zn 82% | −2.12 | −2.12 | −0.55 | −1.60 |
| 12 | 2.37 | Zn 67% | −1.37 | −1.37 | 0.86 | −0.63 |
| 13 | 3.84 | Na 82% | 1.49 | 1.49 | 3.80 | 2.26 |
| 14 | 3.84 | Na 82% | 1.49 | 1.49 | 3.80 | 2.26 |
| 15 | 3.89 | Na 81% | 1.45 | 1.45 | 3.70 | 2.20 |
| 16 | 3.89 | Na 81% | 1.45 | 1.45 | 3.70 | 2.20 |
| 17 | 3.93 | Se 42% | 0.54 | 0.54 | 0.47 | 0.52 |
| 18 | 4.36 | Se 63% | 0.99 | 0.99 | 0.65 | 0.88 |
| 19 | 4.59 | Se 50% | 2.64 | 2.64 | 1.56 | 2.28 |
| 20 | 4.59 | Se 50% | 2.64 | 2.64 | 1.56 | 2.28 |
| 21 | 4.60 | Se 49% | 2.64 | 2.64 | 1.54 | 2.28 |
| 22 | 4.60 | Se 49% | 2.64 | 2.64 | 1.54 | 2.28 |
| 23 | 5.25 | Na 77% | 1.29 | 1.29 | 2.63 | 1.74 |
| 24 | 6.31 | Na 67% | 1.13 | 1.13 | 1.18 | 1.14 |
| 25 | 6.54 | Zn 63% | 0.31 | 0.31 | 1.07 | 0.57 |
| 26 | 6.99 | Zn 52% | 0.31 | 0.31 | 1.22 | 0.61 |
| 27 | 8.56 | Zn 52% | 2.13 | 2.13 | −0.01 | 1.42 |
| 28 | 8.56 | Zn 52% | 2.13 | 2.13 | −0.01 | 1.42 |
| 29 | 8.56 | Zn 52% | 2.13 | 2.13 | −0.01 | 1.42 |
| 30 | 8.56 | Zn 52% | 2.13 | 2.13 | −0.01 | 1.42 |

Over the whole mesh, with the branches numbered by frequency at each wave vector:

| Branch | Range (THz) | Mean γ | Its standard deviation | Heat capacity at 300 K (k) | Mostly |
| --- | --- | --- | --- | --- | --- |
| 1 | 0.23 to 2.09 | −0.37 | 0.53 | 0.995 | Zn 44% |
| 2 | 0.28 to 2.16 | −0.01 | 0.35 | 0.994 | Zn 46% |
| 3 | 0.43 to 2.29 | 0.05 | 0.47 | 0.992 | Zn 55% |
| 4 | 0.90 to 2.39 | 0.22 | 0.43 | 0.991 | Zn 53% |
| 5 | 0.93 to 2.56 | 0.15 | 0.39 | 0.990 | Zn 61% |
| 6 | 1.37 to 2.60 | 0.13 | 0.34 | 0.989 | Zn 62% |
| 7 | 1.40 to 2.96 | 0.13 | 0.44 | 0.987 | Zn 60% |
| 8 | 1.60 to 3.02 | 0.19 | 0.34 | 0.986 | Zn 60% |
| 9 | 1.70 to 3.25 | 0.03 | 0.37 | 0.984 | Zn 59% |
| 10 | 1.72 to 3.29 | 0.03 | 0.24 | 0.981 | Zn 58% |
| 11 | 2.22 to 3.99 | 1.56 | 0.63 | 0.972 | Na 55% |
| 12 | 2.31 to 4.14 | 1.60 | 0.60 | 0.971 | Na 55% |
| 13 | 3.68 to 4.37 | 1.42 | 0.29 | 0.966 | Na 49% |
| 14 | 3.79 to 4.41 | 1.64 | 0.23 | 0.964 | Na 49% |
| 15 | 3.83 to 4.60 | 1.76 | 0.25 | 0.961 | Na 40% |
| 16 | 3.85 to 4.65 | 1.76 | 0.24 | 0.960 | Na 34% |
| 17 | 3.95 to 4.87 | 1.85 | 0.28 | 0.957 | Na 44% |
| 18 | 4.24 to 4.89 | 1.90 | 0.32 | 0.955 | Se 39% |
| 19 | 4.58 to 4.99 | 2.02 | 0.32 | 0.953 | Se 39% |
| 20 | 4.60 to 5.04 | 1.86 | 0.39 | 0.952 | Se 34% |
| 21 | 4.61 to 5.36 | 1.61 | 0.25 | 0.945 | Na 35% |
| 22 | 4.63 to 5.43 | 1.66 | 0.21 | 0.943 | Na 34% |
| 23 | 5.22 to 5.71 | 1.29 | 0.23 | 0.937 | Zn 42% |
| 24 | 5.50 to 6.25 | 1.24 | 0.16 | 0.933 | Zn 39% |
| 25 | 5.96 to 6.69 | 0.87 | 0.24 | 0.922 | Zn 50% |
| 26 | 6.05 to 6.97 | 0.80 | 0.24 | 0.919 | Zn 49% |
| 27 | 6.74 to 8.56 | 1.42 | 0.05 | 0.875 | Zn 51% |
| 28 | 6.77 to 8.56 | 1.42 | 0.05 | 0.875 | Zn 51% |
| 29 | 8.47 to 8.81 | 1.46 | 0.11 | 0.855 | As 54% |
| 30 | 8.49 to 8.81 | 1.45 | 0.11 | 0.854 | As 54% |

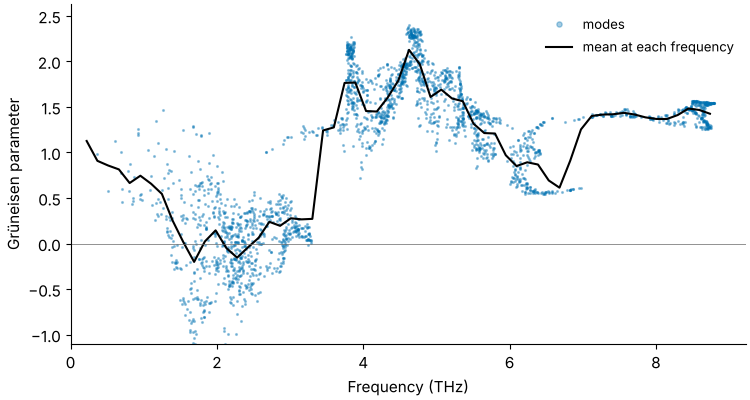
The volume Grüneisen parameters of 2,500 modes of S233 picked at random from the mesh, of which 4 lie outside the plot. A positive one softens as the crystal swells. Modes with a negative one hold 14.1% of the heat capacity at 300 K.

#### Expansion to first order

Warming at a fixed cell builds up a thermal pressure, positive in compression, whose slope with temperature is Σ c·γᵢ/V over the modes, where c is a mode's heat capacity. Letting the cell yield turns that into α = S·Σ c·γ/V. At 300 K, Cv = 2.8559 k per atom and V = 21.467 Å³ per atom, so Cv/V = 1.8368 MPa/K.

| Direction | γ, weighted by heat capacity | Thermal pressure's slope (MPa/K) | α (10⁻⁶/K) |
| --- | --- | --- | --- |
| xx | 0.996 | 1.829 | 7.74 |
| yy | 0.996 | 1.829 | 7.74 |
| zz | 1.074 | 1.973 | 29.53 |
| yz | 0.000 | 0.000 | 0.00 |
| xz | 0.000 | 0.000 | 0.00 |
| xy | 0.000 | 0.000 | 0.00 |

The first three add up to a volume coefficient of 45.0×10⁻⁶/K, and the shears are engineering strains. The tensor's principal values are 7.7, 7.7, 29.5×10⁻⁶/K. Zero-point motion alone swells the static cell by 0.56% in volume. The heat capacity at constant pressure adds T·V·α·C·α, which is 0.0404 k per atom at 300 K.

| T (K) | γ = αBV/Cv | α along a (10⁻⁶/K) | along b | along c | α volume | Volume over the static one (%) | Cp (J/(K mol of atoms)) |
| --- | --- | --- | --- | --- | --- | --- | --- |
| 30 | 0.490 | −0.41 | −0.41 | 4.28 | 3.46 | 0.560 | 3.890 |
| 40 | 0.635 | −0.07 | −0.07 | 7.56 | 7.43 | 0.565 | 6.442 |
| 50 | 0.758 | 0.58 | 0.58 | 11.09 | 12.24 | 0.575 | 8.913 |
| 75 | 0.921 | 2.48 | 2.48 | 18.29 | 23.25 | 0.620 | 13.941 |
| 100 | 0.983 | 4.05 | 4.05 | 22.62 | 30.73 | 0.688 | 17.288 |
| 125 | 1.010 | 5.18 | 5.18 | 25.13 | 35.50 | 0.771 | 19.462 |
| 150 | 1.024 | 5.97 | 5.97 | 26.66 | 38.60 | 0.864 | 20.905 |
| 200 | 1.037 | 6.93 | 6.93 | 28.29 | 42.14 | 1.067 | 22.605 |
| 250 | 1.042 | 7.44 | 7.44 | 29.09 | 43.97 | 1.283 | 23.523 |
| 300 | 1.045 | 7.74 | 7.74 | 29.53 | 45.01 | 1.505 | 24.081 |
| 350 | 1.046 | 7.93 | 7.93 | 29.80 | 45.67 | 1.732 | 24.454 |
| 400 | 1.047 | 8.06 | 8.06 | 29.98 | 46.10 | 1.962 | 24.723 |
| 450 | 1.048 | 8.15 | 8.15 | 30.10 | 46.40 | 2.193 | 24.930 |
| 500 | 1.049 | 8.21 | 8.21 | 30.19 | 46.61 | 2.425 | 25.097 |
| 600 | 1.049 | 8.30 | 8.30 | 30.31 | 46.90 | 2.893 | 25.360 |
| 700 | 1.050 | 8.35 | 8.35 | 30.38 | 47.07 | 3.363 | 25.569 |
| 800 | 1.050 | 8.38 | 8.38 | 30.42 | 47.18 | 3.834 | 25.750 |
| 900 | 1.050 | 8.40 | 8.40 | 30.45 | 47.26 | 4.307 | 25.913 |
| 1000 | 1.050 | 8.42 | 8.42 | 30.47 | 47.32 | 4.780 | 26.065 |

Under 30 K the mesh is too coarse for the few modes that count.

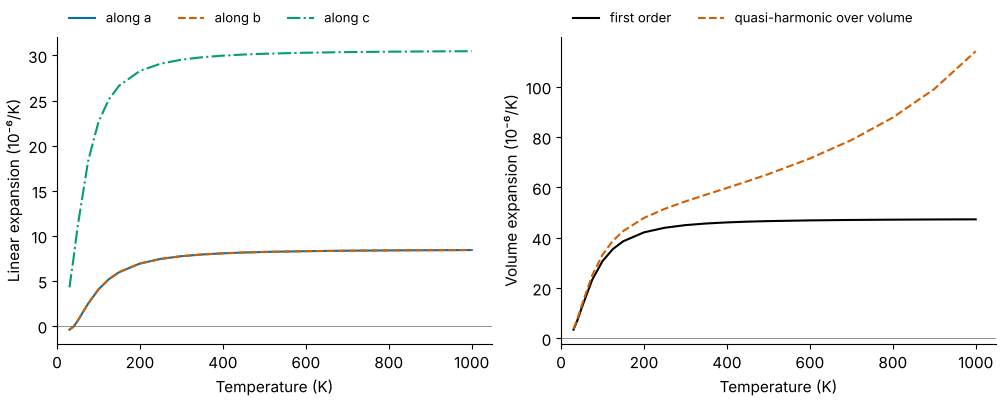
The coefficients of thermal expansion of S233, along the conventional cell's axes to first order (left) and of its volume (right). The quasi-harmonic curve ends where its least free energy leaves the volumes in the fit, or at 1,000 K.

#### The quasi-harmonic approximation over volume

At each of these volumes the cell's shape and the atoms were relaxed in the static potential, and the phonons were calculated again. Energies are in meV per atom, the static one being measured from the static minimum.

| Change (%) | Volume (Å³/atom) | Static energy | Static pressure (GPa) | Lowest mode (THz) | Mean (THz) | Phonons' free energy at 0 K | 300 K | 600 K | 900 K | In the fit |
| --- | --- | --- | --- | --- | --- | --- | --- | --- | --- | --- |
| −3.5 | 20.716 | 3.71 | 1.628 | 0.24 | 4.598 | 28.52 | −31.37 | −173.40 | −355.33 | yes |
| −2.0 | 21.038 | 1.18 | 0.897 | 0.24 | 4.520 | 28.04 | −32.61 | −175.78 | −358.86 | yes |
| −1.0 | 21.252 | 0.29 | 0.437 | 0.24 | 4.468 | 27.72 | −33.44 | −177.37 | −361.23 | yes |
| 0.0 | 21.467 | 0.00 | 0.000 | 0.23 | 4.417 | 27.40 | −34.29 | −179.00 | −363.66 | yes |
| 1.0 | 21.682 | 0.28 | −0.416 | 0.23 | 4.366 | 27.08 | −35.15 | −180.66 | −366.12 | yes |
| 2.0 | 21.896 | 1.11 | −0.813 | 0.23 | 4.315 | 26.77 | −36.03 | −182.35 | −368.64 | yes |
| 3.5 | 22.218 | 3.31 | −1.372 | 0.22 | 4.238 | 26.29 | −37.39 | −184.98 | −372.56 | yes |
| 5.0 | 22.540 | 6.60 | −1.896 | 0.21 | 4.160 | 25.81 | −38.83 | −187.77 | −376.71 | yes |
| 7.0 | 22.970 | 12.53 | −2.517 | 0.20 | 4.049 | 25.12 | −41.03 | −192.04 | −383.09 | yes |
| 9.5 | 23.506 | 22.07 | −3.150 | 0.18 | 3.920 | 24.32 | −43.80 | −197.44 | −391.15 | yes |

The static energy is fitted by a third-order Birch–Murnaghan curve, which gives the calculated pressures within 0.05 GPa, and the phonons' free energy by a parabola, which misses it at 300 K by at most 0.087 meV per atom. Their sum F is least at the equilibrium volume. There B = V·∂²F/∂V², α = (∂s/∂V)/B with s the entropy, and Cp = Cv + T·V·B·α².

| T (K) | Volume (Å³/atom) | B (GPa) | α volume (10⁻⁶/K) | The same to first order | Cp (J/(K mol of atoms)) |
| --- | --- | --- | --- | --- | --- |
| 0 | 21.5857 | 41.7 | 0.0 | 0.0 | 0.000 |
| 50 | 21.5899 | 41.5 | 13.2 | 12.2 | 8.985 |
| 75 | 21.6004 | 41.3 | 25.0 | 23.2 | 14.035 |
| 100 | 21.6164 | 40.9 | 33.2 | 30.7 | 17.383 |
| 125 | 21.6360 | 40.5 | 38.8 | 35.5 | 19.554 |
| 150 | 21.6583 | 40.1 | 42.7 | 38.6 | 20.997 |
| 200 | 21.7071 | 39.3 | 47.9 | 42.1 | 22.704 |
| 250 | 21.7615 | 38.4 | 51.5 | 44.0 | 23.640 |
| 300 | 21.8195 | 37.6 | 54.4 | 45.0 | 24.228 |
| 350 | 21.8802 | 36.7 | 57.1 | 45.7 | 24.641 |
| 400 | 21.9443 | 35.7 | 59.8 | 46.1 | 24.964 |
| 450 | 22.0113 | 34.8 | 62.5 | 46.4 | 25.237 |
| 500 | 22.0818 | 33.8 | 65.3 | 46.6 | 25.485 |
| 600 | 22.2332 | 31.8 | 71.5 | 46.9 | 25.964 |
| 700 | 22.4006 | 29.7 | 78.8 | 47.1 | 26.480 |
| 800 | 22.5876 | 27.5 | 87.8 | 47.2 | 27.096 |
| 900 | 22.7990 | 25.2 | 99.1 | 47.3 | 27.881 |
| 1000 | 23.0432 | 22.7 | 114.2 | 47.3 | 28.948 |

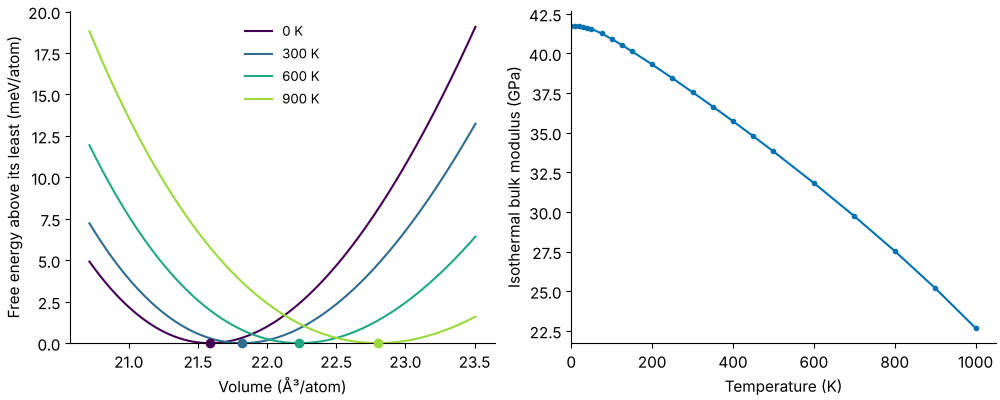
The fitted quasi-harmonic free energy of S233 against volume, each curve measured from its own lowest value, with a dot on each minimum that lies inside the range (left). The bulk modulus is the curvature at the minimum (right).

#### Error bars

The first-order calculation was repeated with a supercell of 120 atoms, a mesh of 14×14×4 and strains of ±1.0%. Its lowest mode is 0.29 THz. At 300 K the two runs give the following.

| Run | α along a (10⁻⁶/K) | along b | along c | α volume | γ = αBV/Cv | Static B (GPa) | Cp (J/(K mol of atoms)) | Entropy (J/(K mol of atoms)) |
| --- | --- | --- | --- | --- | --- | --- | --- | --- |
| Main | 7.74 | 7.74 | 29.53 | 45.01 | 1.04 | 42.63 | 24.08 | 37.21 |
| Repeated | 7.93 | 7.93 | 29.05 | 44.92 | 1.04 | 42.65 | 24.08 | 37.18 |

The fit over volume was repeated without an outer volume.

| Fit | B (GPa) | α volume (10⁻⁶/K) |
| --- | --- | --- |
| All volumes | 37.56 | 54.45 |
| Without the smallest | 37.53 | 53.76 |
| Without the largest | 37.82 | 53.97 |

The potential was tested against r²SCAN+rVV10 in a cell of 20 atoms of S233, at rest and with every atom moved at random by about 0.06 Å along each axis, one way and then the opposite way. The part of the forces that changes sign is harmonic, and the part that keeps its sign is anharmonic.

| Part | DFT's rms force (eV/Å) | The potential's over DFT's, by least squares | Rms miss |
| --- | --- | --- | --- |
| Harmonic | 0.4868 | 1.05 | 5% |
| Anharmonic | 0.1298 | 1.02 | 3% |

Scaling each set of constants to match DFT gives a further row. The expansion goes as the cubic constants over the square of the harmonic ones, γ as their plain ratio, B as the harmonic ones, and the entropy as −1.5R times their logarithm.

| Value | Source | Arithmetic | Change |
| --- | --- | --- | --- |
| Volume expansion, first order (10⁻⁶/K) | supercell, mesh and strain | 44.92 − 45.01 | −0.09 |
| Volume expansion, first order (10⁻⁶/K) | the two theories | 54.45 − 45.01 | 9.44 |
| Volume expansion, first order (10⁻⁶/K) | the potential against DFT | 45.01 × (1.05²/1.02 − 1) | 3.64 |
| Volume expansion, quasi-harmonic over volume (10⁻⁶/K) | the two theories | 45.01 − 54.45 | −9.44 |
| Volume expansion, quasi-harmonic over volume (10⁻⁶/K) | the fit's range | 53.76 − 54.45 | −0.69 |
| Volume expansion, quasi-harmonic over volume (10⁻⁶/K) | the potential against DFT | 54.45 × (1.05²/1.02 − 1) | 4.40 |
| Grüneisen parameter, αBV/Cv | supercell, mesh and strain | 1.04 − 1.04 | 0.00 |
| Grüneisen parameter, αBV/Cv | the two theories | 9.44 × 0.0232, which is BV/Cv in 10⁶ K | 0.22 |
| Grüneisen parameter, αBV/Cv | the potential against DFT | 1.04 × (1.05/1.02 − 1) | 0.03 |
| Cp (J/(K mol of atoms)) | supercell, mesh and strain | 24.08 − 24.08 | 0.00 |
| Cp (J/(K mol of atoms)) | the expansion's bar | 2 × 10.12/45.01 × 0.34, which is Cp − Cv | 0.15 |
| Vibrational entropy (J/(K mol of atoms)) | supercell, mesh and strain | 37.18 − 37.21 | −0.03 |
| Vibrational entropy (J/(K mol of atoms)) | the potential against DFT | 1.5R × ln 1.05 | 0.61 |
| Static bulk modulus (GPa) | supercell, mesh and strain | 42.65 − 42.63 | 0.02 |
| Static bulk modulus (GPa) | the potential against DFT | 42.63 × (1/1.05 − 1) | −2.03 |
| Bulk modulus, quasi-harmonic over volume (GPa) | the fit's range | 37.82 − 37.56 | 0.26 |
| Bulk modulus, quasi-harmonic over volume (GPa) | the potential against DFT | 37.56 × (1/1.05 − 1) | −1.79 |

A value's bar is the root of the sum of the squares of its changes, and at least one in the last place that is printed.

### The polymorph's values

| At 300 K | Value | Error bar | The bar covers |
| --- | --- | --- | --- |
| Volume expansion, first order (10⁻⁶/K) | 45.0 | ±10.1 | supercell, mesh and strain; the two theories; the potential against DFT |
| Volume expansion, quasi-harmonic over volume (10⁻⁶/K) | 54.4 | ±10.4 | the two theories; the fit's range; the potential against DFT |
| Grüneisen parameter, αBV/Cv | 1.04 | ±0.22 | supercell, mesh and strain; the two theories; the potential against DFT |
| Cp (J/(K mol of atoms)) | 24.08 | ±0.15 | supercell, mesh and strain; the expansion's bar |
| Vibrational entropy (J/(K mol of atoms)) | 37.21 | ±0.61 | supercell, mesh and strain; the potential against DFT |
| Static bulk modulus (GPa) | 42.6 | ±2.0 | supercell, mesh and strain; the potential against DFT |
| Bulk modulus, quasi-harmonic over volume (GPa) | 37.6 | ±1.8 | the fit's range; the potential against DFT |
| Cp (J/(g K)) | 0.391 | ±0.002 | supercell, mesh and strain; the expansion's bar |
| Debye temperature of the hot limit, from the mean square frequency (K) | 302 | not calculated | nothing |

The linear expansion of S233 at 300 K, to first order and in 10⁻⁶/K, is:

| Run | Along a | Along b | Along c | Least principal value | Middle | Greatest |
| --- | --- | --- | --- | --- | --- | --- |
| Main | 7.7 | 7.7 | 29.5 | 7.7 | 7.7 | 29.5 |
| Repeated with other settings | 7.9 | 7.9 | 29.1 | 7.9 | 7.9 | 29.1 |

As a test, six supercells were drawn from the harmonic phonons' own distribution of displacements, with zero-point motion. This is the rms force that the harmonic constants miss in them, as a share of the whole, at the first of 100, 300 and 600 K where it passes 40%. A large share need not shift an element's mean frequency much.

| T (K) | All atoms of S233 | Na | Zn | As | Se |
| --- | --- | --- | --- | --- | --- |
| 600 | 36% | 40% | 36% | 30% | 40% |

No bar covers anharmonicity beyond the quasi-harmonic level or the functional's error. The test against DFT enters only as overall ratios of the forces in a fixed cell, and strains nothing, so the potential's error can be far over these bars, most of all in the bulk modulus. For Se in S233 40% of the rms force isn't harmonic at 600 K, so that element's motion is rough from there. No separate long-range electric term is added to the phonons, so the splitting of longitudinal from transverse optical modes is missing at Γ and rough near it. Values above room temperature assume that the phase survives.

## Thermal conductivity of the lattice of polymorph S233

The phonons here are calculated in the learned interatomic potential that was used for the structure search.

Phonons carry heat in two ways. Each mode travels as a particle until it is scattered, which gives κ = Σ c·v·v·τ/V from its heat capacity c, group velocity v and lifetime τ. Where branches lie closer together than their widths, heat also passes between them like a wave. That second part, the coherence, comes from the terms of the Green–Kubo formula that join two different branches at one wave vector, each weighted by a Lorentzian of their difference in frequency with the sum of their widths. It is negligible in simple crystals, but its share grows with temperature, and it can dominate in large or soft cells. Both need the modes' widths, and so the cubic part of the energy.

### Polymorph S233

The structure (10 atoms in the primitive cell) is at rest in the potential, and its harmonic constants come from a supercell of 210 atoms.

#### How anharmonic it is

Six supercells were drawn at each temperature from the harmonic phonons' own distribution of displacements, with zero-point motion and without modes under 0.3 THz. The measure is the rms of the force that the harmonic constants miss, over the rms of the whole force. Perturbation theory is taken here to be rough where that passes 0.4.

| T (K) | All atoms | Na | Zn | As | Se |
| --- | --- | --- | --- | --- | --- |
| 100 | 0.155 | 0.160 | 0.163 | 0.130 | 0.186 |
| 300 | 0.256 | 0.288 | 0.259 | 0.213 | 0.305 |
| 600 | 0.358 | 0.401 | 0.364 | 0.300 | 0.402 |

#### Third-order force constants

Each atom of the primitive cell was moved by ±0.03 Å along each axis, together with each atom within 6.45 Å of it, in a supercell of 120 atoms. That took 17,496 supercells. From the force F on a third atom, Φ = −[F(+,+) − F(+,−) − F(−,+) + F(−,−)]/(4h²), where h is the step. The constants were kept for the 12,394 ordered sets of three atoms, the first in the primitive cell, that all lie within that range of one another. They should not depend on the order of the three, and averaging over the orders changed them by 0.99%. They should also sum to zero over any one atom, since moving the whole crystal costs nothing. The cut-off breaks that rule slightly, and restoring it changed them by 0.85%.

#### Widths

A mode decays into two others, or merges with one, at a rate given by the golden rule, and its width is that rate over 2π. The sum runs over a mesh of 900 wave vectors, of which 81 are distinct, with tetrahedra for the conservation of energy. Natural isotopes add a width that doesn't depend on temperature. Widths here are full widths in THz, and a lifetime is τ = 1/(2π × width). These are the optical modes at Γ. The rule fails for a mode that is wider than its frequency, and overstates the isotopes' width in a flat branch. Modes within 0.005 THz, as those are that symmetry makes equal, share their mean width. No separate long-range electric term is added to the phonons, so the splitting of longitudinal from transverse optical modes is missing at Γ and rough near it.

| Mode | THz | Width at 100 K | 300 K | 600 K | From isotopes | Lifetime at 300 K (ps) |
| --- | --- | --- | --- | --- | --- | --- |
| 4 | 1.17 | 0.0104 | 0.0418 | 0.0860 | 0.0000 | 3.81 |
| 5 | 1.17 | 0.0104 | 0.0418 | 0.0860 | 0.0000 | 3.81 |
| 6 | 1.32 | 0.0012 | 0.0047 | 0.0096 | 0.0001 | 33.7 |
| 7 | 1.32 | 0.0012 | 0.0047 | 0.0096 | 0.0001 | 33.7 |
| 8 | 1.66 | 0.0053 | 0.0203 | 0.0416 | 0.0005 | 7.66 |
| 9 | 1.78 | 0.0100 | 0.0389 | 0.0798 | 0.0004 | 4.05 |
| 10 | 1.78 | 0.0100 | 0.0389 | 0.0798 | 0.0004 | 4.05 |
| 11 | 2.21 | 0.0182 | 0.0666 | 0.1361 | 0.0041 | 2.25 |
| 12 | 2.37 | 0.0163 | 0.0596 | 0.1216 | 0.0030 | 2.54 |
| 13 | 3.84 | 0.0399 | 0.1304 | 0.2633 | 0.0006 | 1.21 |
| 14 | 3.84 | 0.0399 | 0.1304 | 0.2633 | 0.0006 | 1.21 |
| 15 | 3.89 | 0.0396 | 0.1289 | 0.2603 | 0.0004 | 1.23 |
| 16 | 3.89 | 0.0396 | 0.1289 | 0.2603 | 0.0004 | 1.23 |
| 17 | 3.93 | 0.0104 | 0.0350 | 0.0710 | 0.0011 | 4.40 |
| 18 | 4.36 | 0.0143 | 0.0429 | 0.0858 | 0.0044 | 3.36 |
| 19 | 4.59 | 0.0241 | 0.0714 | 0.1427 | 0.0071 | 2.03 |
| 20 | 4.59 | 0.0241 | 0.0714 | 0.1427 | 0.0071 | 2.03 |
| 21 | 4.60 | 0.0282 | 0.0828 | 0.1654 | 0.0090 | 1.73 |
| 22 | 4.60 | 0.0282 | 0.0828 | 0.1654 | 0.0090 | 1.73 |
| 23 | 5.25 | 0.0827 | 0.2299 | 0.4563 | 0.0001 | 0.692 |
| 24 | 6.31 | 0.1032 | 0.2756 | 0.5445 | 0.0039 | 0.570 |
| 25 | 6.54 | 0.0399 | 0.1067 | 0.2109 | 0.0053 | 1.42 |
| 26 | 6.99 | 0.0712 | 0.1845 | 0.3632 | 0.0003 | 0.862 |
| 27 | 8.56 | 0.0500 | 0.1205 | 0.2351 | 0.0322 | 1.04 |
| 28 | 8.56 | 0.0500 | 0.1205 | 0.2351 | 0.0322 | 1.04 |
| 29 | 8.56 | 0.0500 | 0.1205 | 0.2351 | 0.0322 | 1.04 |
| 30 | 8.56 | 0.0500 | 0.1205 | 0.2351 | 0.0322 | 1.04 |

Over the whole mesh at 300 K, with the branches numbered by frequency and the means weighted by heat capacity:

| Branch | Mean THz | Heat capacity (kJ/(m³ K)) | Mean speed (km/s) | Mean width (THz) | Particle conductivity (mW/(m K)) |
| --- | --- | --- | --- | --- | --- |
| 1 | 1.53 | 63.9 | 0.968 | 0.0260 | 212.7 |
| 2 | 1.65 | 63.9 | 1.169 | 0.0282 | 366.6 |
| 3 | 1.84 | 63.8 | 1.265 | 0.0295 | 448.3 |
| 4 | 1.96 | 63.8 | 1.109 | 0.0348 | 193.3 |
| 5 | 2.16 | 63.7 | 0.898 | 0.0394 | 131.2 |
| 6 | 2.24 | 63.6 | 0.811 | 0.0428 | 119.7 |
| 7 | 2.42 | 63.5 | 1.052 | 0.0418 | 138.2 |
| 8 | 2.51 | 63.4 | 0.976 | 0.0440 | 117.3 |
| 9 | 2.78 | 63.3 | 1.027 | 0.0448 | 114.4 |
| 10 | 2.93 | 63.1 | 0.899 | 0.0439 | 83.0 |
| 11 | 3.61 | 62.5 | 0.884 | 0.0952 | 186.8 |
| 12 | 3.68 | 62.5 | 0.966 | 0.1057 | 190.6 |
| 13 | 4.04 | 62.1 | 0.673 | 0.0932 | 24.1 |
| 14 | 4.14 | 62.0 | 0.580 | 0.1050 | 20.5 |
| 15 | 4.30 | 61.8 | 0.620 | 0.0937 | 34.2 |
| 16 | 4.36 | 61.8 | 0.617 | 0.0941 | 34.6 |
| 17 | 4.57 | 61.5 | 0.577 | 0.0863 | 18.8 |
| 18 | 4.66 | 61.4 | 0.426 | 0.0911 | 9.2 |
| 19 | 4.77 | 61.3 | 0.382 | 0.0929 | 7.4 |
| 20 | 4.83 | 61.2 | 0.401 | 0.0948 | 10.8 |
| 21 | 5.18 | 60.8 | 0.503 | 0.1374 | 12.7 |
| 22 | 5.25 | 60.7 | 0.564 | 0.1378 | 13.4 |
| 23 | 5.54 | 60.3 | 0.551 | 0.1371 | 9.3 |
| 24 | 5.69 | 60.0 | 0.704 | 0.1526 | 12.4 |
| 25 | 6.21 | 59.3 | 0.822 | 0.1552 | 15.7 |
| 26 | 6.33 | 59.1 | 0.820 | 0.1578 | 15.1 |
| 27 | 7.94 | 56.3 | 1.323 | 0.1045 | 74.4 |
| 28 | 7.96 | 56.3 | 1.324 | 0.1070 | 74.2 |
| 29 | 8.64 | 55.0 | 0.388 | 0.1055 | 5.1 |
| 30 | 8.66 | 55.0 | 0.391 | 0.1028 | 5.2 |

The heat capacity comes to 1.84 MJ/(m³ K), and the last column to 2.70 W/(m K). The mean mode moves at 0.79 km/s and has a width of 0.086 THz, against a mean spacing between branches of 8.81/30 = 0.29 THz. Weighted by the particle conductivity, the median speed is 1.95 km/s, the median lifetime 5.3 ps and the median mean free path 10 nm.

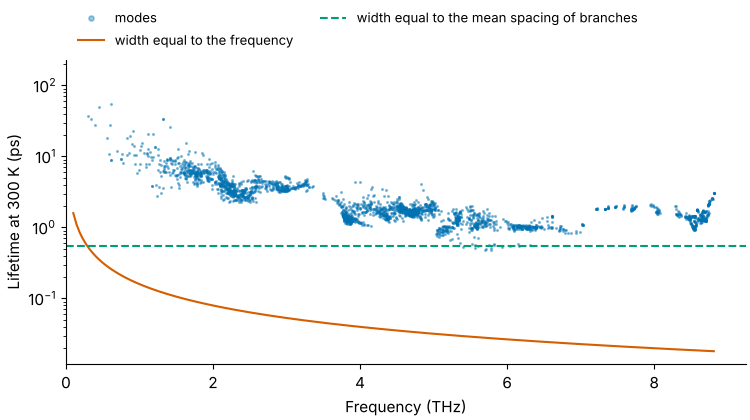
The lifetimes at 300 K of 2,427 modes of S233, picked at random from the mesh's distinct wave vectors. Modes below the dashed line overlap their neighbours, as do some above it where branches crowd. Below the solid line a mode would hardly oscillate, and none of those drawn lies there.

#### The conductivity

Conductivities are in W/(m K). x, y and z are the Cartesian axes in which the conventional cell's unit vectors are a = (1.000, 0.000, 0.000), b = (−0.500, 0.866, 0.000), c = (0.000, 0.000, 1.000).

| T (K) | xx | yy | zz | yz | xz | xy | Mean as particles | Mean between branches | Mean in total | Width ÷ frequency, capped at 100%, mean by heat capacity |
| --- | --- | --- | --- | --- | --- | --- | --- | --- | --- | --- |
| 50 | 28.877 | 28.877 | 9.343 | 0.000 | 0.000 | 0.000 | 22.322 | 0.044 | 22.365 | 0.2% |
| 100 | 11.284 | 11.284 | 3.133 | 0.000 | 0.000 | 0.000 | 8.447 | 0.119 | 8.567 | 0.6% |
| 150 | 7.360 | 7.360 | 2.021 | 0.000 | 0.000 | 0.000 | 5.425 | 0.155 | 5.580 | 0.9% |
| 200 | 5.559 | 5.559 | 1.540 | 0.000 | 0.000 | 0.000 | 4.044 | 0.175 | 4.219 | 1.3% |
| 300 | 3.803 | 3.803 | 1.080 | 0.000 | 0.000 | 0.000 | 2.699 | 0.196 | 2.895 | 1.9% |
| 400 | 2.931 | 2.931 | 0.852 | 0.000 | 0.000 | 0.000 | 2.030 | 0.208 | 2.238 | 2.5% |
| 500 | 2.410 | 2.410 | 0.716 | 0.000 | 0.000 | 0.000 | 1.628 | 0.218 | 1.845 | 3.2% |
| 600 | 2.063 | 2.063 | 0.626 | 0.000 | 0.000 | 0.000 | 1.359 | 0.225 | 1.584 | 3.8% |
| 750 | 1.716 | 1.716 | 0.536 | 0.000 | 0.000 | 0.000 | 1.089 | 0.234 | 1.323 | 4.8% |
| 900 | 1.486 | 1.486 | 0.478 | 0.000 | 0.000 | 0.000 | 0.908 | 0.241 | 1.150 | 5.7% |

At 300 K the principal values are 1.08, 3.80 and 3.80, and the terms between branches give 7% of the mean. From 300 to 600 K the mean goes as T to the power −0.87, where particles with a classical heat capacity would give −1. The value at 50 K hangs on few modes, and is the least sure.

With the heat capacity C, the mean conductivity gives the diffusivity κ/C, which sets how fast a change of temperature spreads, and the effusivity √(κC), which sets how much heat a surface takes up.

| T (K) | κ (W/(m K)) | C (MJ/(m³ K)) | Diffusivity (mm²/s) | Effusivity (W √s/(m² K)) |
| --- | --- | --- | --- | --- |
| 100 | 8.57 | 1.33 | 6.43 | 3380 |
| 300 | 2.90 | 1.84 | 1.58 | 2310 |
| 600 | 1.58 | 1.91 | 0.831 | 1740 |

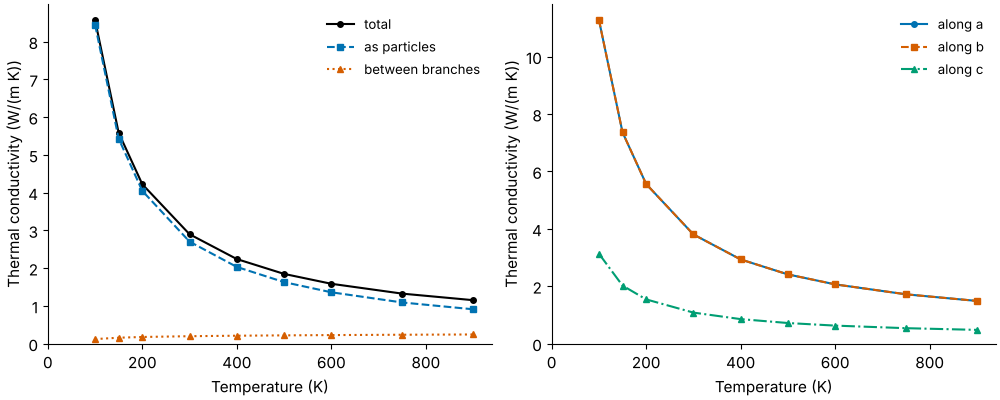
The lattice's thermal conductivity of S233, from the first run (on a mesh, with Lorentzian lines), as the mean over directions with its two parts (left), and in total along the conventional cell's axes (right).

#### Which phonons carry it

| Frequency (THz) | Particle conductivity at 300 K (mW/(m K)) |
| --- | --- |
| 0.00 to 0.44 | 29.5 |
| 0.44 to 0.88 | 214.7 |
| 0.88 to 1.32 | 376.2 |
| 1.32 to 1.76 | 407.7 |
| 1.76 to 2.20 | 488.7 |
| 2.20 to 2.64 | 338.3 |
| 2.64 to 3.08 | 293.9 |
| 3.08 to 3.52 | 111.6 |
| 3.52 to 3.97 | 60.4 |
| 3.97 to 4.41 | 93.9 |
| 4.41 to 4.85 | 45.0 |
| 4.85 to 5.29 | 25.4 |
| 5.29 to 5.73 | 19.2 |
| 5.73 to 6.17 | 12.1 |
| 6.17 to 6.61 | 22.1 |
| 6.61 to 7.05 | 9.7 |
| 7.05 to 7.49 | 36.0 |
| 7.49 to 7.93 | 45.4 |
| 7.93 to 8.37 | 57.9 |
| 8.37 to 8.81 | 11.4 |

| Mean free path up to (nm) | Share of the particle conductivity |
| --- | --- |
| 0.48 | 0.3% |
| 0.96 | 2.3% |
| 1.9 | 6.6% |
| 3.9 | 17.1% |
| 7.7 | 37.9% |
| 15 | 63.8% |
| 31 | 85.0% |
| 62 | 89.5% |
| 124 | 98.8% |

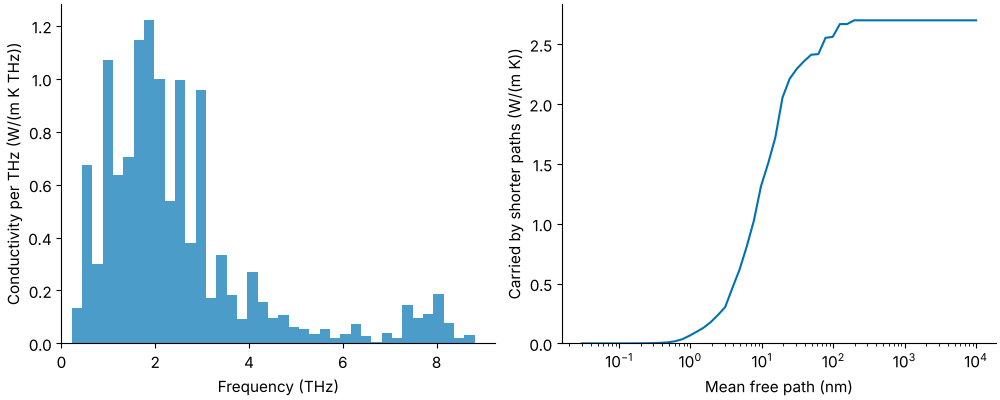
Which phonons of S233 carry the particle part of the conductivity at 300 K, by frequency (left) and accumulated over mean free path (right). Half of it comes from under 2.1 THz, and half from paths shorter than 10 nm.

Walls a distance L apart add a rate of about v/L to each mode. This is the mean conductivity with them, taking the terms between branches as unchanged, beside that of an isotopically pure crystal.

| T (K) | Large crystal | L = 10 nm | L = 30 nm | L = 100 nm | L = 1,000 nm | No isotopes |
| --- | --- | --- | --- | --- | --- | --- |
| 100 | 8.57 | 2.01 | 3.61 | 5.59 | 7.94 | 9.09 |
| 300 | 2.90 | 1.51 | 2.08 | 2.52 | 2.84 | 2.95 |
| 600 | 1.58 | 1.08 | 1.32 | 1.48 | 1.57 | 1.60 |

#### Convergence

At 300 K, as means over directions in W/(m K):

| Run | Wave vectors | Range of the constants (Å) | As particles | Between branches | Total |
| --- | --- | --- | --- | --- | --- |
| Main | 900 | 6.45 | 2.699 | 0.196 | 2.895 |
| Coarser mesh | 363 | 6.45 | 2.699 | 0.149 | 2.848 |
| Coarser mesh and shorter range | 363 | 5.27 | 2.715 | 0.147 | 2.862 |

The bar below also uses the test against r²SCAN+rVV10 that was made for the thermal expansion, in which the potential's harmonic forces were 1.05 times DFT's, and its anharmonic ones 1.02 times.

The runs' differences give an error bar on the mean at 300 K. Where the finer mesh gives more, what a mesh misses is taken to go as its spacing. The particle part goes as the harmonic constants to the power 3.5, over the square of the cubic ones, and the coherence roughly as the root of the harmonic ones. Scaling each set to match DFT's forces gives the last two rows.

| Source | Arithmetic | Change (W/(m K)) |
| --- | --- | --- |
| Mesh, carried on to an endless one | (2.895 − 2.848)/(∛(900/363) − 1) | 0.133 |
| Range of the constants | 2.862 − 2.848 | 0.014 |
| The potential against DFT, in the particle part | 2.699 × (1.02²/1.05^3.5 − 1) | −0.332 |
| The potential against DFT, in the coherence | 0.196 × (1/√1.05 − 1) | −0.005 |

The root of the sum of their squares is 0.358 W/(m K).

A finite mesh misses the longest sound waves, and relaxation times treat collisions that keep the crystal momentum as if they resisted the flow. Both tend to make the value too low, and leaving out four-phonon scattering and defects makes it too high.

### The polymorph's values

At 300 K the mean is 2.9 ± 0.4 W/(m K). That bar is the mean's alone, and covers the mesh and the range of the third-order constants, and the potential's difference from DFT. It doesn't cover the harmonic supercell's size, four-phonon scattering, the shift of frequencies with temperature or defects, which may matter more.

At 300 K S233 conducts 3.80, 3.80 and 1.08 W/(m K) along its conventional axes a, b and c. Half of its particle part comes from mean free paths under 10 nm, and grains of 30 nm would bring the mean down to 2.08 W/(m K).

A screw axis or glide plane pairs bands on the zone's faces. Where the mesh has points there, their heat can be counted as coherence, so that share may be too high and the particle part too low. The total is hardly affected, but the figures for grains and free paths rest on the particle part. For Se in S233 40% of the rms force isn't harmonic at 600 K, so that element's motion is rough from there. No separate long-range electric term is added to the phonons, so the splitting of longitudinal from transverse optical modes is missing at Γ and rough near it. The values are for a perfect crystal, and assume that the phase survives at each temperature.



## Inelastic neutron scattering of polymorph S233

The phonons here are calculated in the learned interatomic potential that was used for the structure search.

A neutron that creates a phonon loses that phonon's energy, so the scattering at each momentum transfer Q maps the spectrum. For one mode of angular frequency ω and eigenvector e, the strength is |Σ b·exp(−Q·U·Q/2)·(Q·e)/√m|²·(n + 1)·ħ/(2ω). Σ runs over the primitive cell's N atoms, b is the natural element's coherent scattering length in pymatgen's table, U the atom's mean square displacement, m its mass and n the mode's occupation. The dynamical matrix is taken at Q with the atoms' positions in its phases, so e already holds the phase factor through which the atoms interfere. S(Q, E) is the sum of the strengths in an energy bin, averaged over the directions of Q, and divided by N and by the bin's width. Modes under 0.1 THz are left out.

### Polymorph S233

The phonons are the learned potential's, from a supercell of 210 atoms. In each of 40 shells of Q, 0.25 1/Å thick, 100 vectors were drawn at random. The table gives S(Q, E) in thousandths of fm² per meV and atom, averaged over ranges of Q in 1/Å. Empty rows are skipped. Below the optical modes the scattering comes from few of the vectors, and is the least sure. Warming fills the low modes, but its thermal factor also weakens every one-phonon line, so the warm spectrum can lie under the cold one at high energies.

| Energy (meV) | 20 K, Q 0 to 2 | 20 K, Q 2 to 4 | 20 K, Q 4 to 6 | 20 K, Q 6 to 8 | 20 K, Q 8 to 10 | 300 K, Q 2 to 10 |
| --- | --- | --- | --- | --- | --- | --- |
| 0.0 to 0.9 | 0.1 | 17.7 | 0.0 | 8.8 | 0.0 | 64.4 |
| 0.9 to 1.9 | 1.4 | 1.1 | 3.8 | 27.1 | 57.1 | 122.0 |
| 1.9 to 2.8 | 0.9 | 14.3 | 18.5 | 22.0 | 72.6 | 153.8 |
| 2.8 to 3.8 | 1.2 | 15.8 | 26.5 | 39.8 | 83.0 | 164.2 |
| 3.8 to 4.7 | 2.1 | 21.6 | 46.5 | 48.9 | 177.0 | 248.3 |
| 4.7 to 5.7 | 2.9 | 27.7 | 71.6 | 106.1 | 188.0 | 297.2 |
| 5.7 to 6.6 | 3.5 | 46.9 | 100.6 | 198.6 | 322.2 | 432.4 |
| 6.6 to 7.6 | 3.9 | 74.4 | 171.1 | 322.2 | 485.0 | 630.9 |
| 7.6 to 8.5 | 3.1 | 64.9 | 149.5 | 252.8 | 411.4 | 476.4 |
| 8.5 to 9.5 | 4.4 | 92.7 | 222.7 | 394.3 | 655.2 | 651.4 |
| 9.5 to 10.4 | 3.5 | 68.7 | 170.9 | 300.5 | 477.7 | 443.4 |
| 10.4 to 11.4 | 1.4 | 32.4 | 74.0 | 132.6 | 202.7 | 184.2 |
| 11.4 to 12.3 | 2.2 | 37.3 | 103.2 | 176.4 | 277.7 | 228.4 |
| 12.3 to 13.3 | 1.5 | 26.5 | 54.6 | 108.8 | 158.1 | 125.0 |
| 13.3 to 14.2 | 0.7 | 7.6 | 24.6 | 35.2 | 72.2 | 47.4 |
| 14.2 to 15.2 | 0.1 | 2.0 | 6.4 | 13.2 | 12.0 | 12.0 |
| 15.2 to 16.1 | 7.2 | 51.1 | 128.6 | 238.9 | 338.2 | 211.4 |
| 16.1 to 17.1 | 3.3 | 24.8 | 67.0 | 120.5 | 177.9 | 111.3 |
| 17.1 to 18.0 | 3.2 | 26.2 | 67.8 | 121.3 | 191.9 | 113.1 |
| 18.0 to 18.9 | 6.1 | 38.6 | 102.9 | 196.8 | 273.3 | 164.0 |
| 18.9 to 19.9 | 12.7 | 53.2 | 137.7 | 252.6 | 386.6 | 222.9 |
| 19.9 to 20.8 | 4.7 | 21.1 | 58.3 | 111.5 | 148.1 | 85.8 |
| 20.8 to 21.8 | 3.8 | 16.6 | 42.9 | 77.3 | 111.2 | 59.7 |
| 21.8 to 22.7 | 4.5 | 23.5 | 62.2 | 106.8 | 165.6 | 90.9 |
| 22.7 to 23.7 | 4.0 | 20.9 | 57.4 | 113.4 | 164.5 | 85.9 |
| 23.7 to 24.6 | 1.4 | 6.4 | 15.3 | 33.3 | 43.4 | 23.1 |
| 24.6 to 25.6 | 2.0 | 11.7 | 25.4 | 53.5 | 76.2 | 38.0 |
| 25.6 to 26.5 | 2.3 | 13.9 | 35.7 | 63.4 | 93.9 | 47.6 |
| 26.5 to 27.5 | 0.5 | 2.6 | 7.9 | 12.1 | 25.1 | 10.1 |
| 27.5 to 28.4 | 0.2 | 1.0 | 3.9 | 10.1 | 11.4 | 5.4 |
| 28.4 to 29.4 | 0.1 | 1.5 | 3.6 | 6.2 | 7.7 | 4.3 |
| 29.4 to 30.3 | 0.3 | 1.8 | 5.2 | 6.9 | 10.3 | 5.6 |
| 30.3 to 31.3 | 0.5 | 1.8 | 7.0 | 13.6 | 16.6 | 8.6 |
| 31.3 to 32.2 | 0.9 | 4.3 | 10.0 | 13.7 | 29.5 | 12.3 |
| 32.2 to 33.2 | 0.5 | 2.4 | 9.0 | 14.6 | 17.5 | 9.6 |
| 33.2 to 34.1 | 0.7 | 2.2 | 6.9 | 12.2 | 22.5 | 9.2 |
| 34.1 to 35.1 | 0.9 | 3.4 | 14.1 | 22.6 | 36.1 | 16.0 |
| 35.1 to 36.0 | 5.1 | 14.8 | 48.5 | 90.8 | 132.5 | 59.3 |
| 36.0 to 36.9 | 1.3 | 4.7 | 14.9 | 32.4 | 29.2 | 17.3 |

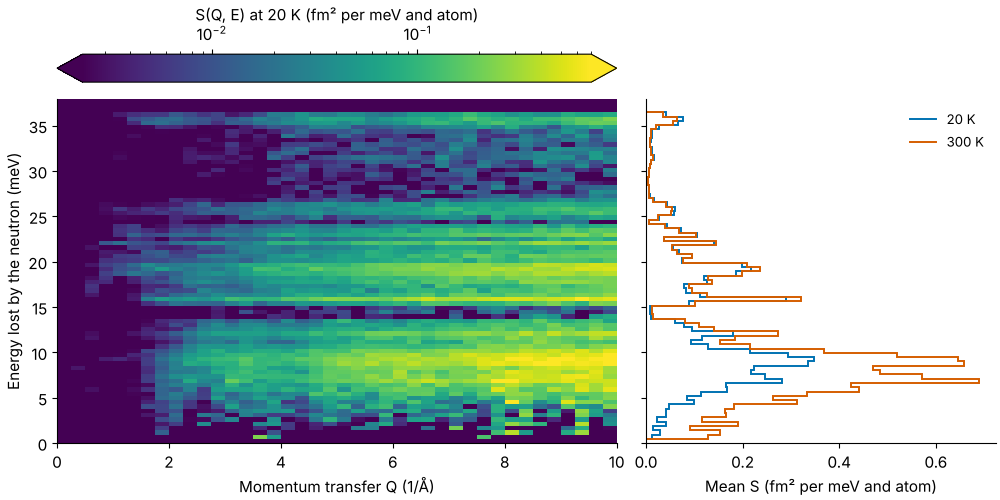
The coherent one-phonon scattering by a powder of S233 at 20 K (left, on a logarithmic scale), and its mean over Q from 2 to 10 1/Å at two temperatures (right). The speckle comes from sampling 100 vectors in each shell of Q.

These are the peaks of the mean spectrum at 20 K. A peak is a bin, 0.47 meV wide, that stands over three combined standard errors above the dip between it and any higher one. The search starts after the first bin that lies wholly above 0.1 THz, and at most the ten highest are listed.

| Energy (meV) | THz | S (fm² per meV and atom) | Standard error of S over ten batches of directions |
| --- | --- | --- | --- |
| 6.9 | 1.66 | 0.2808 | ±0.0073 |
| 9.2 | 2.23 | 0.3469 | ±0.0097 |
| 12.1 | 2.92 | 0.1805 | ±0.0096 |
| 15.9 | 3.84 | 0.2904 | ±0.0061 |
| 19.2 | 4.64 | 0.2172 | ±0.0050 |
| 20.6 | 4.98 | 0.0941 | ±0.0027 |
| 22.0 | 5.33 | 0.1414 | ±0.0025 |
| 23.0 | 5.56 | 0.1063 | ±0.0037 |
| 25.8 | 6.24 | 0.0592 | ±0.0031 |
| 35.8 | 8.65 | 0.0762 | ±0.0028 |

### Limits

As a test, six supercells were drawn from the harmonic phonons' own distribution of displacements, with zero-point motion. This is the rms force that the harmonic constants miss in them, as a share of the whole, at the first of 100, 300 and 600 K where it passes 40%. A large share need not shift an element's mean frequency much.

| T (K) | All atoms of S233 | Na | Zn | As | Se |
| --- | --- | --- | --- | --- | --- |
| 600 | 36% | 40% | 36% | 30% | 40% |

The bars cover the sampling alone. Incoherent scattering, absorption, scattering by several phonons and the modes' widths are left out, as is which Q and E an instrument can reach. For Se in S233 40% of the rms force isn't harmonic at 600 K, so that element's motion is rough from there. No separate long-range electric term is added to the phonons, so the splitting of longitudinal from transverse optical modes is missing at Γ and rough near it.

## Powder patterns and thermal motion of polymorph S233

DFT here is VASP in r²SCAN+rVV10.

The phonons here are calculated in the learned interatomic potential that was used for the structure search.

A powder pattern is how a laboratory would recognise the phase. The lines' places follow from the cell by Bragg's law, λ = 2d sin θ, and their strengths from the structure factor F = Σ f·exp(−2π² g·U·g)·exp(2πi g·r), summed over the atoms. Here g is the reciprocal vector of length 1/d, r an atom's place, U its tensor of mean square displacements, and f its scattering strength. For X-rays f starts at the atomic number and falls with sin θ/λ, and for neutrons it's a fixed length, which doesn't grow with the atomic number. Both come from standard tables for neutral, natural atoms. The wavelength is set to λ = 1.5406 Å (copper Kα₁) throughout.

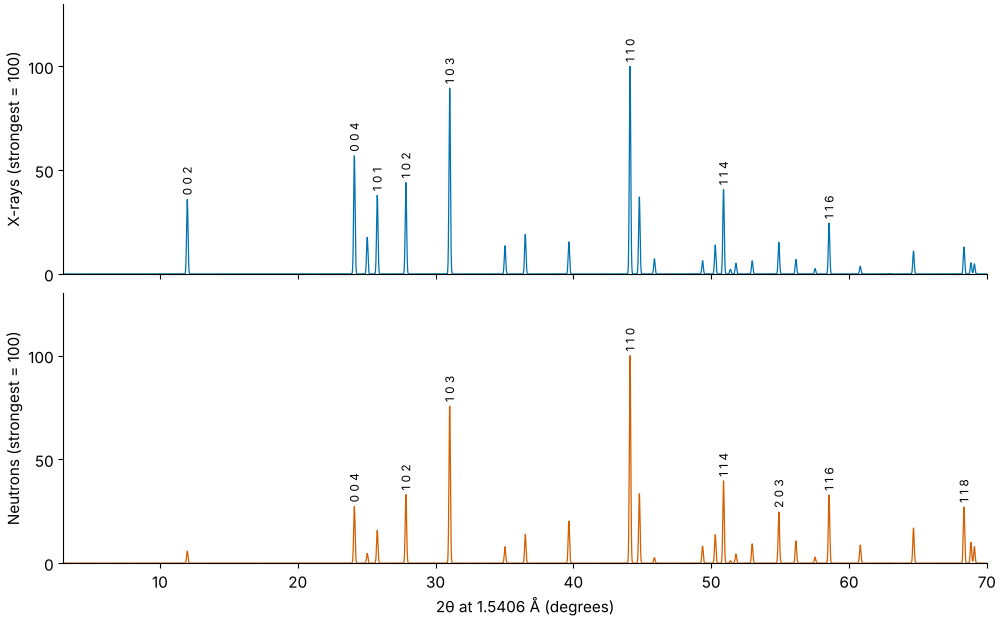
The calculated powder pattern of S233, for X-rays (top) and neutrons (bottom). Lines are given a full width of 0.12°, and some strong peaks are labelled, in the conventional cell of S233, by the reflection that adds the most at their top.

### Polymorph S233

DFT's static cell, in P6_3mc, has a = 4.091, b = 4.091 and c = 14.615 Å, with α = 90.0°, β = 90.0° and γ = 120.0°. The thermal strain comes from the learned potential's phonons in twelve strained cells. To first order it is the elastic compliance times Σ E·γ/V, where E is a mode's energy with its zero-point part, γ its Grüneisen tensor and V the volume. At 300 K that gives 0.28%, 0.28% and 0.95% along a, b and c. The cell then has a = 4.103, b = 4.103 and c = 14.754 Å, with α = 90.0°, β = 90.0° and γ = 120.0°, which is 1.5% larger in volume. The fractional coordinates are left as DFT's.

#### Thermal motion

An atom of mass m has U = Σ E·e·e*/(m·ω²), averaged over the mesh's wave vectors and summed over the branches, where E is a mode's energy with its zero-point part and e the atom's part of its eigenvector. These come from the learned potential's harmonic phonons, on a mesh of 20×20×4. A finite mesh misses a little of the longest waves' motion. At 300 K the distinct sites have the following, in Å², with B = 8π²U for the mean.

| Element and Wyckoff letter | x | y | z | Least U | Middle | Greatest | Mean U | B |
| --- | --- | --- | --- | --- | --- | --- | --- | --- |
| Na b | 0.6667 | 0.3333 | 0.3092 | 0.0176 | 0.0218 | 0.0218 | 0.0204 | 1.61 |
| Zn a | 0.0000 | 0.0000 | 0.4980 | 0.0140 | 0.0140 | 0.0140 | 0.0140 | 1.10 |
| Zn b | 0.6667 | 0.3333 | 0.6606 | 0.0098 | 0.0098 | 0.0212 | 0.0136 | 1.08 |
| As a | 0.0000 | 0.0000 | 0.6662 | 0.0081 | 0.0081 | 0.0147 | 0.0103 | 0.82 |
| Se b | 0.6667 | 0.3333 | 0.9321 | 0.0095 | 0.0095 | 0.0133 | 0.0108 | 0.85 |

| T (K) | Mean U of Na | Mean U of Zn | Mean U of As | Mean U of Se |
| --- | --- | --- | --- | --- |
| 0 | 0.0054 | 0.0025 | 0.0019 | 0.0020 |
| 100 | 0.0082 | 0.0051 | 0.0039 | 0.0040 |
| 200 | 0.0141 | 0.0094 | 0.0070 | 0.0073 |
| 300 | 0.0204 | 0.0138 | 0.0103 | 0.0108 |
| 400 | 0.0269 | 0.0183 | 0.0137 | 0.0142 |
| 600 | 0.0400 | 0.0273 | 0.0204 | 0.0213 |
| 900 | 0.0597 | 0.0408 | 0.0305 | 0.0318 |

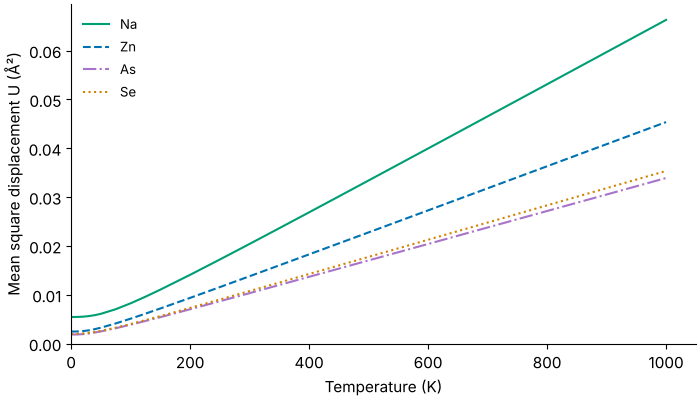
The harmonic mean square displacement along one direction in S233, averaged over directions and over each element's atoms. What remains at 0 K is zero-point motion.

#### The strongest X-ray line, worked through

For 1 1 0, d = 2.0513 Å, so 2θ = 44.11° and sin θ/λ = 0.2438 per Å. Each element's sum is over its atoms in the calculated cell of 10, and holds their phases and thermal factors.

| Element | f (electrons) | Sum, real part | Imaginary part |
| --- | --- | --- | --- |
| Na | 7.72 | 1.805 | 0.000 |
| Zn | 22.70 | 3.783 | 0.000 |
| As | 24.60 | 1.925 | 0.000 |
| Se | 25.23 | 1.913 | 0.000 |

Adding f times each sum gives |F| = 195.4 electrons. The line's strength is |F|² times the number of equivalent reflections, 6, times the Lorentz and polarisation factor (1 + cos²2θ)/(sin²θ·cos θ) = 11.6. Neutrons have the same form without the factor 1 + cos²2θ.

#### Lines

From 2θ = 3.1° to 70°, 27 distinct reflections reach 1% of the strongest for X-rays or for neutrons. Reflections that overlap are listed apart.

| h k l | d (Å) | 2θ (°) | Equivalents | X-ray F (electrons) | X-ray strength (strongest = 100) | Neutron F (fm) | Neutron strength (strongest = 100) |
| --- | --- | --- | --- | --- | --- | --- | --- |
| 0 0 2 | 7.3770 | 11.99 | 2 | 51.4 | 35.9 | 6.7 | 5.8 |
| 0 0 4 | 3.6885 | 24.11 | 2 | 132.6 | 56.9 | 28.9 | 27.3 |
| 1 0 0 | 3.5529 | 25.04 | 6 | 44.4 | 17.7 | 7.2 | 4.7 |
| 1 0 1 | 3.4541 | 25.77 | 12 | 47.4 | 37.9 | 9.6 | 15.8 |
| 1 0 2 | 3.2010 | 27.85 | 12 | 55.4 | 44.0 | 14.9 | 33.0 |
| 1 0 3 | 2.8800 | 31.03 | 12 | 88.8 | 89.6 | 25.0 | 75.7 |
| 1 0 4 | 2.5589 | 35.04 | 12 | 39.5 | 13.6 | 9.1 | 7.9 |
| 0 0 6 | 2.4590 | 36.51 | 2 | 119.7 | 19.1 | 30.5 | 13.9 |
| 1 0 5 | 2.2700 | 39.67 | 12 | 48.2 | 15.5 | 16.2 | 20.2 |
| 1 1 0 | 2.0513 | 44.11 | 6 | 195.4 | 100.0 | 56.0 | 100.0 |
| 1 0 6 | 2.0220 | 44.79 | 12 | 85.6 | 37.1 | 23.2 | 33.4 |
| 1 1 2 | 1.9763 | 45.88 | 12 | 39.1 | 7.3 | 6.7 | 2.6 |
| 0 0 8 | 1.8442 | 49.38 | 2 | 97.3 | 6.4 | 30.5 | 8.2 |
| 1 0 7 | 1.8127 | 50.29 | 12 | 59.7 | 13.9 | 16.4 | 13.7 |
| 1 1 4 | 1.7927 | 50.90 | 12 | 103.7 | 40.7 | 28.1 | 39.6 |
| 2 0 0 | 1.7764 | 51.40 | 6 | 34.7 | 2.2 | 6.9 | 1.2 |
| 2 0 1 | 1.7637 | 51.79 | 12 | 37.7 | 5.2 | 9.5 | 4.4 |
| 2 0 2 | 1.7271 | 52.98 | 12 | 42.9 | 6.4 | 14.1 | 9.3 |
| 2 0 3 | 1.6708 | 54.91 | 12 | 69.1 | 15.2 | 23.6 | 24.6 |
| 1 0 8 | 1.6369 | 56.15 | 12 | 48.1 | 7.0 | 15.8 | 10.7 |
| 2 0 4 | 1.6005 | 57.54 | 12 | 30.2 | 2.6 | 8.4 | 2.9 |
| 1 1 6 | 1.5752 | 58.55 | 12 | 94.2 | 24.5 | 28.7 | 32.9 |
| 2 0 5 | 1.5219 | 60.81 | 12 | 38.2 | 3.7 | 15.2 | 8.7 |
| 2 0 6 | 1.4400 | 64.68 | 12 | 70.6 | 11.0 | 22.1 | 16.9 |
| 1 1 8 | 1.3714 | 68.34 | 12 | 81.1 | 12.9 | 29.1 | 27.1 |
| 1 0 10 | 1.3626 | 68.85 | 12 | 52.8 | 5.4 | 17.8 | 10.0 |
| 2 0 7 | 1.3583 | 69.10 | 12 | 50.5 | 4.9 | 15.9 | 7.9 |

### Limits

As a test, six supercells were drawn from the harmonic phonons' own distribution of displacements, with zero-point motion. This is the rms force that the harmonic constants miss in them, as a share of the whole, at the first of 100, 300 and 600 K where it passes 40%. A large share need not shift an element's mean frequency much.

| T (K) | All atoms of S233 | Na | Zn | As | Se |
| --- | --- | --- | --- | --- | --- |
| 600 | 36% | 40% | 36% | 30% | 40% |

Texture, absorption, anomalous scattering and diffuse scattering are left out. For Se in S233 40% of the rms force isn't harmonic at 600 K, so that element's motion is rough from there. No separate long-range electric term is added to the phonons, so the splitting of longitudinal from transverse optical modes is missing at Γ and rough near it.

## Local structure and the atoms' vibrations of polymorph S233

The phonons here are calculated in the learned interatomic potential that was used for the structure search.

Total scattering and X-ray absorption fine structure see distances between atoms, blurred by vibration. Neighbours tend to move together, so the blur is less than their separate motions would give. For two atoms joined by the unit vector d, the mean square relative displacement is σ² = d·U₁·d + d·U₂·d − 2⟨(d·u₁)(d·u₂)⟩, where U is an atom's own mean square displacement and the last term is summed over all the phonons with their phases.

### Polymorph S233

The phonons are the learned potential's, from a supercell of 210 atoms and a mesh of 20×20×4 wave vectors. Distances are those of its static structure, with no thermal expansion.

#### Near contacts

Each row is a set of contacts that symmetry makes equal, in the first shell of its two elements. Two elements are listed if their shortest distance is within 1.25 times the larger of their nearest-neighbour distances. A shell ends at the widest gap in their distances that begins within 1.35 times the shortest. σ² is in Å². The last column is the share of the two atoms' separate motion at 300 K that their moving together removes.

| Pair | Length (Å) | In the primitive cell | σ² at 20 K | σ² at 100 K | σ² at 200 K | σ² at 300 K | σ² at 450 K | σ² at 600 K | Correlation |
| --- | --- | --- | --- | --- | --- | --- | --- | --- | --- |
| Na–Zn | 3.245 | 6 | 0.0070 | 0.0099 | 0.0166 | 0.0240 | 0.0353 | 0.0468 | 31% |
| Na–Zn | 3.643 | 6 | 0.0071 | 0.0103 | 0.0173 | 0.0250 | 0.0368 | 0.0488 | 25% |
| Na–As | 3.173 | 6 | 0.0068 | 0.0099 | 0.0167 | 0.0241 | 0.0355 | 0.0471 | 22% |
| Na–Se | 2.978 | 6 | 0.0063 | 0.0083 | 0.0135 | 0.0193 | 0.0284 | 0.0375 | 38% |
| Zn–As | 2.372 | 6 | 0.0019 | 0.0021 | 0.0028 | 0.0038 | 0.0054 | 0.0070 | 79% |
| Zn–As | 2.478 | 2 | 0.0025 | 0.0028 | 0.0042 | 0.0058 | 0.0084 | 0.0111 | 80% |
| Zn–Se | 2.558 | 6 | 0.0030 | 0.0039 | 0.0063 | 0.0090 | 0.0132 | 0.0175 | 62% |

Where a shell is narrow, a measurement sees its thermal σ² and the static variance of its lengths added together. By kind, and split at any gap of over 0.2 Å, these are:

| Pair | Contacts in the primitive cell | Mean length (Å) | Static variance (Å²) | Thermal σ² at 20 K (Å²) | At 300 K | Range of lengths (Å) | Range of σ² at 300 K |
| --- | --- | --- | --- | --- | --- | --- | --- |
| Na–Zn from 3.25 Å | 6 | 3.245 | 0.0000 | 0.0070 | 0.0240 | 3.245 to 3.245 | 0.0240 to 0.0240 |
| Na–Zn from 3.64 Å | 6 | 3.643 | 0.0000 | 0.0071 | 0.0250 | 3.643 to 3.643 | 0.0250 to 0.0250 |
| Na–As | 6 | 3.173 | 0.0000 | 0.0068 | 0.0241 | 3.173 to 3.173 | 0.0241 to 0.0241 |
| Na–Se | 6 | 2.978 | 0.0000 | 0.0063 | 0.0193 | 2.978 to 2.978 | 0.0193 to 0.0193 |
| Zn–As | 8 | 2.398 | 0.0021 | 0.0021 | 0.0043 | 2.372 to 2.478 | 0.0038 to 0.0058 |
| Zn–Se | 6 | 2.558 | 0.0000 | 0.0030 | 0.0090 | 2.558 to 2.558 | 0.0090 to 0.0090 |

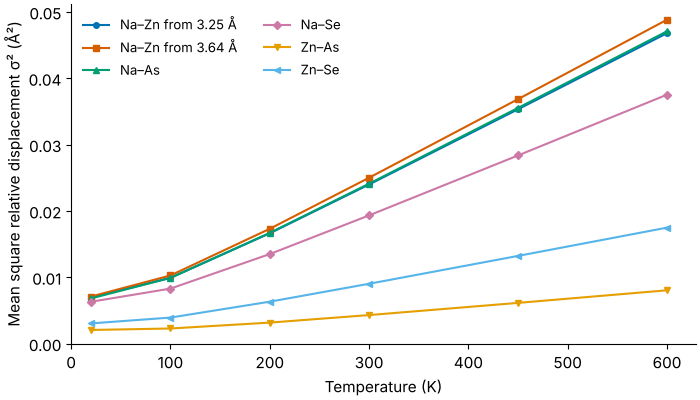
The mean σ² of each kind of near contact in S233. A stiff bond has a small value that rises slowly.

#### Pair distribution

Every pair within 13.5 Å adds a Gaussian of variance σ² at its distance. With ρᵢⱼ(r) the pairs of two elements per Å and per atom, each counted from both of its atoms, ρ the atoms per Å³ and w an element's weight, G(r) = Σ wᵢ·wⱼ·ρᵢⱼ(r)/(⟨w⟩²·r) − 4πr·ρ. Here ρ = 1/21.467. For X-rays w is taken as the atomic number, and for neutrons it is the natural element's scattering length in pymatgen's table. At 300 K, in 1/Å²:

| r (Å) | X-rays | neutrons |
| --- | --- | --- |
| 1.20 | −0.70 | −0.70 |
| 1.30 | −0.76 | −0.76 |
| 1.40 | −0.82 | −0.82 |
| 1.50 | −0.88 | −0.88 |
| 1.60 | −0.94 | −0.94 |
| 1.70 | −1.00 | −1.00 |
| 1.80 | −1.05 | −1.05 |
| 1.90 | −1.11 | −1.11 |
| 2.00 | −1.17 | −1.17 |
| 2.10 | −1.23 | −1.23 |
| 2.20 | −1.19 | −1.21 |
| 2.30 | 1.01 | 0.60 |
| 2.40 | 3.77 | 2.96 |
| 2.50 | 2.28 | 1.95 |
| 2.60 | 1.15 | 1.04 |
| 2.70 | −0.65 | −0.62 |
| 2.80 | −1.24 | −1.04 |
| 2.90 | −1.04 | −0.64 |
| 3.00 | −0.75 | −0.22 |
| 3.10 | −0.48 | 0.01 |
| 3.20 | −0.17 | 0.13 |
| 3.30 | −0.04 | 0.03 |
| 3.40 | −0.37 | −0.41 |
| 3.50 | −0.98 | −0.98 |
| 3.60 | −1.44 | −1.34 |
| 3.70 | −1.62 | −1.50 |
| 3.80 | −1.43 | −1.35 |
| 3.90 | −0.21 | −0.21 |
| 4.00 | 2.99 | 2.83 |
| 4.10 | 5.65 | 5.37 |
| 4.20 | 3.71 | 3.55 |
| 4.30 | 0.18 | 0.17 |
| 4.40 | −1.34 | −1.32 |
| 4.50 | −1.11 | −1.16 |
| 4.60 | −0.01 | −0.23 |
| 4.70 | 1.28 | 0.83 |
| 4.80 | 1.57 | 1.09 |
| 4.90 | 0.51 | 0.31 |
| 5.00 | −0.71 | −0.56 |
| 5.10 | −1.20 | −0.85 |
| 5.20 | −1.18 | −0.87 |
| 5.30 | −1.19 | −1.02 |
| 5.40 | −1.32 | −1.26 |
| 5.50 | −1.28 | −1.25 |
| 5.60 | −0.79 | −0.75 |
| 5.70 | −0.05 | 0.00 |
| 5.80 | 0.09 | 0.14 |
| 5.90 | −0.75 | −0.71 |
| 6.00 | −1.62 | −1.61 |
| 6.10 | −1.25 | −1.36 |
| 6.20 | 0.38 | 0.07 |
| 6.30 | 1.53 | 1.21 |
| 6.40 | 1.07 | 1.10 |
| 6.50 | 0.22 | 0.64 |
| 6.60 | −0.02 | 0.54 |
| 6.70 | 0.04 | 0.53 |
| 6.80 | −0.05 | 0.35 |
| 6.90 | 0.17 | 0.51 |
| 7.00 | 1.39 | 1.62 |
| 7.10 | 2.45 | 2.53 |
| 7.20 | 1.61 | 1.59 |
| 7.30 | 0.01 | −0.07 |
| 7.40 | −0.70 | −0.87 |
| 7.50 | −0.92 | −1.14 |
| 7.60 | −1.18 | −1.34 |
| 7.70 | −1.44 | −1.49 |
| 7.80 | −1.60 | −1.62 |
| 7.90 | −1.56 | −1.66 |
| 8.00 | −1.10 | −1.26 |

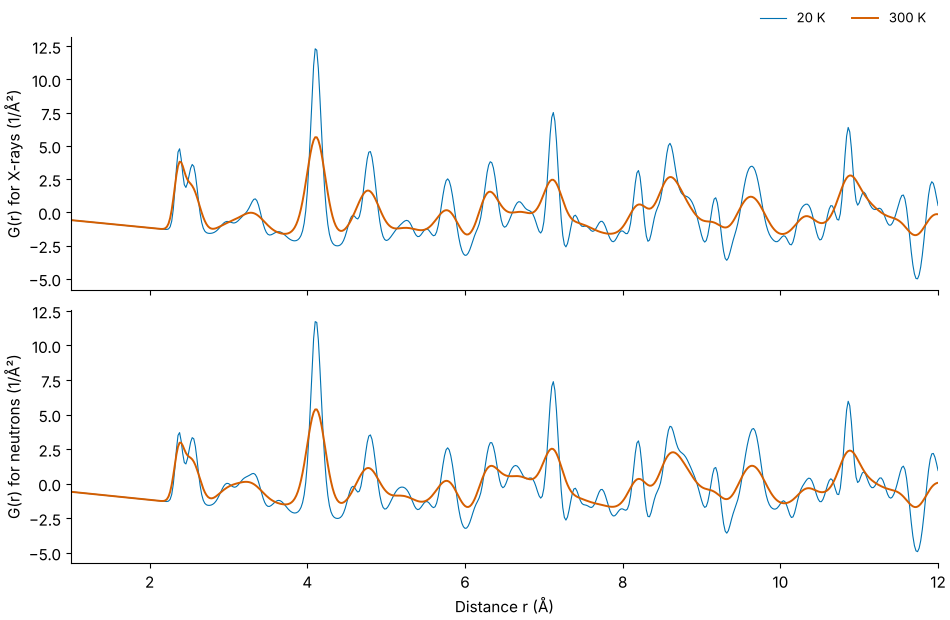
The reduced pair distribution function of S233 at 20 and 300 K, weighted for X-rays and for neutrons. The peaks' widths come from harmonic vibration alone, with no instrument's blur.

#### Kinetic energies and isotopes

An atom's kinetic energy K is half of its share of every mode's energy, and its mean force constant is its mass times its mean square angular frequency. K exceeds the classical 3kT/2 by an amount that, when hot, goes as the force constant over the mass, so among one element's sites the stiffest draws the heavy isotopes most. Modes too soft to count elsewhere are given their classical energy here. For a nominal isotope one unit heavier than the element's mean mass m, whether or not it has one, ln β = (K/kT − 3/2)/(m + 1), to first order in the mass. For the first site below at 300 K that is (40.401/25.852 − 1.5)/(22.99 + 1) = 2.62×10⁻³. Between two phases at equilibrium the difference of their 1000 ln β is the vibrational part of the fractionation, per thousand. In the heaviest elements the nucleus's size matters more.

| Element | Atoms | Nearest neighbour (Å) | K at 20 K (meV) | K at 300 K | K at 600 K | Force constant (N/m) | 1000 ln β at 300 K | At 600 K |
| --- | --- | --- | --- | --- | --- | --- | --- | --- |
| Na | 2 | 2.978 | 13.509 | 40.401 | 78.374 | 30 | 2.62 | 0.66 |
| Zn | 2 | 2.478 | 12.109 | 40.241 | 78.294 | 77 | 0.85 | 0.21 |
| Zn | 2 | 2.372 | 14.453 | 41.108 | 78.741 | 124 | 1.36 | 0.35 |
| As | 2 | 2.372 | 16.497 | 41.607 | 78.996 | 172 | 1.44 | 0.37 |
| Se | 2 | 2.558 | 12.130 | 40.175 | 78.260 | 88 | 0.68 | 0.17 |

### Limits

As a test, six supercells were drawn from the harmonic phonons' own distribution of displacements, with zero-point motion. This is the rms force that the harmonic constants miss in them, as a share of the whole, at the first of 100, 300 and 600 K where it passes 40%. A large share need not shift an element's mean frequency much.

| T (K) | All atoms of S233 | Na | Zn | As | Se |
| --- | --- | --- | --- | --- | --- |
| 600 | 36% | 40% | 36% | 30% | 40% |

The motion is harmonic, so the peaks are symmetric. These values have no error bar of their own. For Se in S233 40% of the rms force isn't harmonic at 600 K, so that element's motion is rough from there. No separate long-range electric term is added to the phonons, so the splitting of longitudinal from transverse optical modes is missing at Γ and rough near it.

## Optical properties of NaZn2AsSe in polymorph S233

It is one ordered structure, in space group P63mc.

#### Set-up

The cell has 10 atoms, and these vectors in Å, which fix the axes x, y and z and all fractional coordinates: a₁ = (4.0911, 0.0000, 0.0000); a₂ = (-2.0456, 3.5430, 0.0000); a₃ = (0.0000, 0.0000, 14.6154). The ground state is that of r²SCAN+rVV10 in VASP, at 600 eV on a 7×7×2 mesh, with 104 valence electrons.

```
       N       E                     dE             d eps       ncg     rms          rms(c)
DAV:   1    -0.104319046505E+03   -0.10432E+03   -0.28369E+00  3160   0.187E+01    0.178E+00
DAV:   2    -0.104245635196E+03    0.73411E-01   -0.52224E-01  3112   0.189E+01    0.602E-01
DAV:   3    -0.104248513848E+03   -0.28787E-02   -0.78145E-02  3248   0.874E+00    0.290E-01
DAV:   4    -0.104247788988E+03    0.72486E-03   -0.14252E-02  3464   0.445E+00    0.120E-01
DAV:   5    -0.104247847158E+03   -0.58170E-04   -0.32290E-03  3552   0.105E+00    0.678E-02
DAV:   6    -0.104247476776E+03    0.37038E-03   -0.43680E-04  3752   0.962E-01    0.170E-02
DAV:   7    -0.104247453285E+03    0.23492E-04   -0.25349E-04  3024   0.320E-01    0.956E-03
DAV:   8    -0.104247433999E+03    0.19286E-04   -0.16049E-05  2648   0.951E-02    0.415E-03
DAV:   9    -0.104247413287E+03    0.20711E-04   -0.12007E-05  2064   0.478E-02    0.171E-03
DAV:  10    -0.104247409202E+03    0.40850E-05   -0.12551E-06  1376   0.635E-02    0.827E-04
DAV:  11    -0.104247409460E+03   -0.25792E-06   -0.40312E-07  1352   0.168E-02
   1 F= -.10424741E+03 E0= -.10424741E+03  d E =-.436199E-27
```

Its density was then held while many empty bands were found on other meshes. ε₂ is the sum of the squared dipoles of all the vertical transitions at each energy, integrated by tetrahedra, and ε₁ follows from it by the Kramers–Kronig relation. This treats electrons and holes as independent, so it has no excitons, no local fields and no transitions that need a phonon. These are the optical run's main settings.

```
ENCUT = 600
NBANDS = 127
ISMEAR = -5
SIGMA = 0.03
METAGGA = R2SCAN
LUSE_VDW = True
BPARAM = 11.95
CPARAM = 0.0093
ICHARG = 11
LOPTICS = True
OMEGAMAX = 120
NEDOS = 12001
CSHIFT = 1e-06
```

#### Convergence

On the 9×9×2 mesh VASP's real part begins with the static tensor:

```
  frequency dependent      REAL DIELECTRIC FUNCTION (independent particle, no local field effects) density-density
     E(ev)        X           Y           Z          XY          YZ          ZX
     0.00000     8.52100     8.52100     6.56869     0.00000     0.00000    -0.00000
```

On the 12×12×3 mesh VASP's real part begins with the static tensor:

```
  frequency dependent      REAL DIELECTRIC FUNCTION (independent particle, no local field effects) density-density
     E(ev)        X           Y           Z          XY          YZ          ZX
     0.00000     8.39731     8.39731     6.57662     0.00000    -0.00000     0.00000
```

| Mesh | Distinct points | Bands | Complete to (eV) | Least direct gap (eV) | ε₁(0) along x | Along y | Along z | Mean |
| --- | --- | --- | --- | --- | --- | --- | --- | --- |
| 9×9×2 | 24 | 128 | 25.2 | 1.008 | 8.521 | 8.521 | 6.569 | 7.870 |
| 12×12×3 | 38 | 128 | 25 | 1.008 | 8.397 | 8.397 | 6.577 | 7.790 |

A run is complete up to its top band's lowest level, measured from the valence top. VASP rounds the number of bands up to suit its processors, so two meshes can have unlike numbers. The finer mesh is the one used from here on. As a check, the static limit was also summed directly from the dipoles at the mesh's points, as ε = 1 + (8π e²/V) Σ w r²/ΔE, where r² is the squared dipole as a mean over x, y and z, with e² = 14.400 eV Å, V = 211.85 Å³ and w each point's weight with its spins. That gives 7.963, against 7.790 from VASP. Up to 23 eV, where both runs are complete, this sum is 8.201 on the coarser mesh and 7.925 on the finer. The table shows how this sum and the oscillator strengths build up with the transitions' energy.

| Up to (eV) | ε₁(0) so far | Electrons' worth of strength |
| --- | --- | --- |
| 2 | 1.338 | 0.14 |
| 3 | 1.920 | 0.74 |
| 4 | 3.180 | 3.32 |
| 5 | 5.095 | 9.34 |
| 6 | 6.166 | 14.25 |
| 7 | 6.795 | 18.31 |
| 8 | 7.245 | 22.14 |
| 9 | 7.464 | 24.53 |
| 10 | 7.593 | 26.32 |
| 12 | 7.751 | 29.16 |
| 14 | 7.819 | 30.90 |
| 16 | 7.857 | 32.23 |
| 18 | 7.886 | 33.49 |
| 20 | 7.906 | 34.57 |
| 22 | 7.920 | 35.55 |
| 24 | 7.929 | 36.30 |
| 26 | 7.937 | 37.01 |
| 28 | 7.943 | 37.69 |
| 30 | 7.947 | 38.29 |
| all | 7.963 | 41.88 |

A complete set of bands would give about the cell's 104 electrons, so 62 are missing, all in transitions above 25 eV. One electron's strength at the energy ΔE adds (4π e² ħ²/mV)/ΔE² = 6.51 eV²/ΔE² to the static permittivity. So the permittivity here is too low, by at most 62 × 6.51/25² = 0.65, and by less as far as those transitions lie higher.

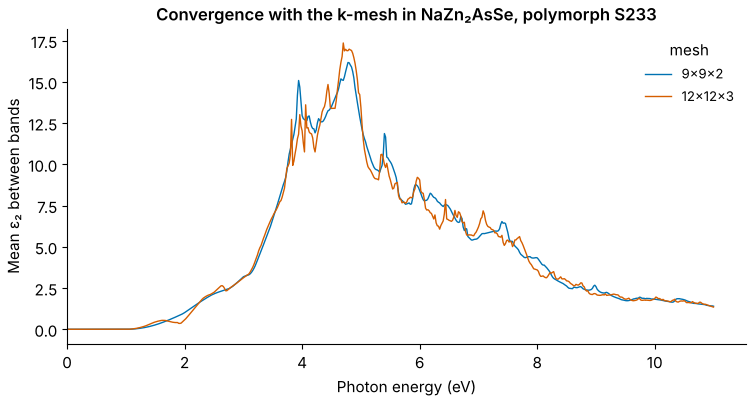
The mean ε₂ of transitions between bands on each k-mesh, as calculated, with no shift and no further smoothing.

#### The gap

The band edges were sought on the finer mesh and in a further run at the held density, at Γ and at the band edges' own points. These are VASP's levels in eV round the gap, where the edges and the least direct gap lie.

```
 k-point     1 :       0.0000    0.0000    0.0000
  band No.  band energies     occupation
     51       2.8078      2.00000
     52       2.8078      2.00000
     53       3.8162      0.00000
     54       4.6768      0.00000
```

So r²SCAN+rVV10 has the valence top at Γ and the conduction bottom at Γ, and its gap is 3.8162 − 2.8078 = 1.008 eV. The least direct gap is 1.008 eV, at Γ.

A semilocal functional tends to make gaps too narrow, so the levels were calculated again in the hybrid HSE06. A gap needs fewer k-points than a spectrum does. It was run at 500 eV on a 5×5×1 mesh, with the band edges' own points added at no weight where the mesh lacks them. r²SCAN was run first with the same settings and no rVV10, to give the starting orbitals and a gap to compare with.

```
 k-point     1 :       0.0000    0.0000    0.0000
  band No.  band energies     occupation
     51       2.8336      2.00000
     52       2.8336      2.00000
     53       3.8712      0.00000
     54       4.7151      0.00000
```

Its gap is 3.8712 − 2.8336 = 1.038 eV, and its least direct gap among these few points 1.038 eV. The hybrid then took these settings and cycles.

```
ENCUT = 500
NBANDS = 64
GGA = PE
LHFCALC = True
HFSCREEN = 0.20787
PRECFOCK = Fast
```

```
       N       E                     dE             d eps       ncg     rms          rms(c)
DAV:   1    -0.344978046724E+02   -0.34498E+02   -0.31549E+00  1008   0.299E+01    0.268E+00
DAV:   2    -0.345259497008E+02   -0.28145E-01   -0.37127E-01   944   0.515E+00    0.219E+00
DAV:   3    -0.345178537599E+02    0.80959E-02   -0.21379E-02   944   0.295E+00    0.162E+00
DAV:   4    -0.345151844679E+02    0.26693E-02   -0.54577E-03   896   0.116E+00    0.115E+00
DAV:   5    -0.345138169986E+02    0.13675E-02   -0.36002E-04   560   0.295E-01    0.860E-01
DAV:   6    -0.345130733922E+02    0.74361E-03   -0.83740E-04   816   0.190E-01    0.592E-01
DAV:   7    -0.345126628581E+02    0.41053E-03   -0.10353E-04   560   0.102E-01    0.430E-01
DAV:   8    -0.345124308742E+02    0.23198E-03   -0.63527E-05   560   0.881E-02    0.315E-01
DAV:   9    -0.345123004782E+02    0.13040E-03   -0.50445E-05   560   0.835E-02    0.229E-01
DAV:  10    -0.345122291152E+02    0.71363E-04   -0.47084E-05   560   0.720E-02
   1 F= -.34512229E+02 E0= -.34512229E+02  d E =-.572451E-21
```

These are its levels at every point that was run.

```
 k-point     1 :       0.0000    0.0000    0.0000
  band No.  band energies     occupation
     51       2.5774      2.00000
     52       2.5774      2.00000
     53       3.9631      0.00000
     54       4.9481      0.00000
 k-point     2 :       0.2000    0.0000    0.0000
  band No.  band energies     occupation
     51       1.8459      2.00000
     52       1.9470      2.00000
     53       5.3402      0.00000
     54       6.0757      0.00000
 k-point     3 :       0.4000    0.0000    0.0000
  band No.  band energies     occupation
     51       1.1433      2.00000
     52       1.1798      2.00000
     53       4.6997      0.00000
     54       5.2796      0.00000
 k-point     4 :       0.2000    0.2000    0.0000
  band No.  band energies     occupation
     51       0.8046      2.00000
     52       1.4110      2.00000
     53       5.9538      0.00000
     54       6.1776      0.00000
 k-point     5 :       0.4000    0.2000    0.0000
  band No.  band energies     occupation
     51       0.8855      2.00000
     52       1.1094      2.00000
     53       5.2219      0.00000
     54       5.4830      0.00000
```

The valence top lies at Γ and the conduction bottom at Γ, so the gap is 3.9631 − 2.5774 = 1.386 eV. Among these points the least direct gap is 1.386 eV, at Γ. At the same settings the hybrid thus changes the gap by +0.348 eV. Those settings, with no rVV10, a lower cutoff and fewer points, take the gap from r²SCAN+rVV10's 1.008 to 1.038 eV, which no error bar here covers. Against the gap of the spectrum's own bands, HSE06's lies 1.3857 − 1.0084 = 0.3773 eV higher. Moving all their empty levels up by that puts their least direct gap at 1.008 + 0.377 = 1.39 eV.

For an error bar both were run again on a 3×3×1 mesh. First r²SCAN, then HSE06:

```
 k-point     1 :       0.0000    0.0000    0.0000
  band No.  band energies     occupation
     51       2.8695      2.00000
     52       2.8695      2.00000
     53       3.8992      0.00000
     54       4.7418      0.00000
```

```
 k-point     1 :       0.0000    0.0000    0.0000
  band No.  band energies     occupation
     51       2.5657      2.00000
     52       2.5657      2.00000
     53       4.0222      0.00000
     54       5.0153      0.00000
```

Here the gaps are 3.8992 − 2.8695 = 1.030 eV and 4.0222 − 2.5657 = 1.456 eV, so the hybrid's change is +0.427 eV. HSE06's gaps on the two meshes differ by |1.3857 − 1.4565| = 0.0708 eV.

Heavy atoms' orbitals make up part of the band edges, so r²SCAN was also run with spinors and spin–orbit coupling, self-consistently on a 5×5×1 mesh with the band edges' own points added. Without the coupling it gave edges that are already printed above. These are the edges with it, where each level holds one electron.

```
 k-point     1 :       0.0000    0.0000    0.0000
  band No.  band energies     occupation
    101       2.8715      1.00000
    102       2.8715      1.00000
    103       2.9202      1.00000
    104       2.9202      1.00000
    105       3.8716      0.00000
    106       3.8716      0.00000
    107       4.7151      0.00000
    108       4.7151      0.00000
```

The gap goes from 3.8712 − 2.8336 = 1.038 eV to 3.8716 − 2.9202 = 0.951 eV, a change of -0.086 eV. Added to HSE06's gap, that gives 1.30 eV. The spectrum below leaves the coupling out.

#### Which transitions are allowed

A transition's oscillator strength along an axis is f = ΔE |r|² / (ħ²/2m), with r the dipole between its two states, read from VASP's file WAVEDER. It is added up over degenerate levels, for one spin. ħ²/2m is 3.810 eV Å². Here and below, physical constants are CODATA's. V1 is the highest filled band and C1 the lowest empty one. Here a transition counts as allowed if f reaches 0.05 along some axis, as forbidden if it stays under 0.001, and as weak in between. These are the lowest at the points of the further run, among those from at most the 11 highest filled bands to at most the 7 lowest empty ones, with r²SCAN+rVV10's own energies.

At Γ:

| ΔE (eV) | From | To | r² along x, y, z (Å²) | f along x | f along y | f along z | Kind |
| --- | --- | --- | --- | --- | --- | --- | --- |
| 1.008 | V1+2 (As p 65%, Zn p 16% and Zn d 14%) | C1 (Zn s 41%, Se s 31% and As s 12%) | 13.2185, 13.2189, 0.0000 | 3.4986 | 3.4987 | 0.0000 | allowed |
| 1.055 | V3+4 (As p 67%, Zn p 17% and Zn d 14%) | C1 (Zn s 41%, Se s 31% and As s 12%) | 0.0000, 0.0000, 0.0000 | 0.0000 | 0.0000 | 0.0000 | forbidden |
| 1.869 | V1+2 (As p 65%, Zn p 16% and Zn d 14%) | C2 (Zn s 60% and As s 29%) | 16.2673, 16.2674, 0.0000 | 7.9800 | 7.9800 | 0.0000 | allowed |
| 1.903 | V1+2 (As p 65%, Zn p 16% and Zn d 14%) | C3 (Zn s 39%, Se s 23% and Zn p 11%) | 0.0000, 0.0000, 0.0000 | 0.0000 | 0.0000 | 0.0000 | forbidden |
| 1.916 | V3+4 (As p 67%, Zn p 17% and Zn d 14%) | C2 (Zn s 60% and As s 29%) | 0.0000, 0.0000, 0.0000 | 0.0000 | 0.0000 | 0.0000 | forbidden |
| 1.927 | V5 (Se p 49% and As p 35%) | C1 (Zn s 41%, Se s 31% and As s 12%) | 0.0000, 0.0000, 9.3230 | 0.0000 | 0.0000 | 4.7158 | allowed |
| 1.950 | V3+4 (As p 67%, Zn p 17% and Zn d 14%) | C3 (Zn s 39%, Se s 23% and Zn p 11%) | 4.7397, 4.7396, 0.0000 | 2.4258 | 2.4257 | 0.0000 | allowed |
| 2.022 | V1+2 (As p 65%, Zn p 16% and Zn d 14%) | C4 (Zn s 62% and As s 24%) | 0.0000, 0.0000, 0.0000 | 0.0000 | 0.0000 | 0.0000 | forbidden |
| 2.069 | V3+4 (As p 67%, Zn p 17% and Zn d 14%) | C4 (Zn s 62% and As s 24%) | 13.1896, 13.1896, 0.0000 | 7.1620 | 7.1621 | 0.0000 | allowed |
| 2.395 | V6+7 (Se p 81% and Zn d 11%) | C1 (Zn s 41%, Se s 31% and As s 12%) | 0.0000, 0.0000, 0.0000 | 0.0000 | 0.0000 | 0.0000 | forbidden |
| 2.423 | V8+9 (Se p 79% and Zn d 11%) | C1 (Zn s 41%, Se s 31% and As s 12%) | 6.2202, 6.2203, 0.0000 | 3.9553 | 3.9554 | 0.0000 | allowed |
| 2.788 | V5 (Se p 49% and As p 35%) | C2 (Zn s 60% and As s 29%) | 0.0000, 0.0000, 0.1248 | 0.0000 | 0.0000 | 0.0913 | allowed |

The lowest transition, at Γ, goes from As p 65%, Zn p 16% and Zn d 14% to Zn s 41%, Se s 31% and As s 12%. It is allowed, with f = 3.499 along y.

#### The spectrum

These are rows of VASP's imaginary part, every 0.1 eV and then every 0.5, on the 12×12×3 mesh, from just under the gap, before any shift.

```
  frequency dependent IMAGINARY DIELECTRIC FUNCTION (independent particle, no local field effects) density-density
     E(ev)      X         Y         Z        XY        YZ        ZX
     0.80000     0.00000     0.00000     0.00000     0.00000     0.00000     0.00000
     0.90000     0.00000     0.00000     0.00000     0.00000     0.00000     0.00000
     1.00000     0.00000     0.00000     0.00000     0.00000     0.00000     0.00000
     1.10000     0.02390     0.02390     0.00009     0.00000     0.00000     0.00000
     1.20000     0.10459     0.10459     0.00088     0.00000     0.00000     0.00000
     1.30000     0.24230     0.24230     0.00252     0.00000     0.00000     0.00000
     1.40000     0.45762     0.45762     0.00541     0.00000     0.00000     0.00000
     1.50000     0.65836     0.65836     0.01012     0.00000    -0.00000     0.00000
     1.60000     0.79094     0.79094     0.01530     0.00000     0.00000     0.00000
     1.70000     0.75820     0.75820     0.02197     0.00000     0.00000     0.00000
     1.80000     0.62109     0.62109     0.03193     0.00000    -0.00000     0.00000
     1.90000     0.48595     0.48595     0.04241     0.00000    -0.00000     0.00000
     2.00000     0.81606     0.81606     0.06530     0.00000    -0.00000    -0.00000
     2.10000     1.39766     1.39766     0.12971     0.00000     0.00000     0.00000
     2.20000     1.97474     1.97474     0.24064     0.00000     0.00000    -0.00000
     2.30000     2.50556     2.50556     0.46836     0.00000    -0.00000     0.00000
     2.40000     2.72095     2.72095     0.75021     0.00000    -0.00000     0.00000
     2.50000     2.91069     2.91069     0.88306     0.00000    -0.00000     0.00000
     2.60000     3.36621     3.36621     0.98172     0.00000     0.00000     0.00000
     2.70000     2.86597     2.86597     1.10485     0.00000     0.00000     0.00000
     2.80000     3.22441     3.22441     1.28076     0.00000    -0.00000     0.00000
     2.90000     3.54955     3.54955     1.41242     0.00000    -0.00000     0.00000
     3.00000     3.92283     3.92283     1.50552     0.00000     0.00000     0.00000
     3.10000     4.25012     4.25012     1.63694     0.00000     0.00000     0.00000
     3.20000     4.79078     4.79078     2.77114     0.00000     0.00000    -0.00000
     3.30000     5.19405     5.19405     4.77692     0.00000     0.00000     0.00000
     3.40000     5.81089     5.81089     6.59683     0.00000     0.00000     0.00000
     3.50000     6.57633     6.57633     7.39258     0.00000     0.00000     0.00000
     3.60000     7.46975     7.46975     7.75587     0.00000     0.00000    -0.00000
     3.70000     8.86752     8.86752     7.90974     0.00000     0.00000    -0.00000
     3.80000    11.79142    11.79142     8.02383     0.00000     0.00000     0.00000
     3.90000    12.26684    12.26684     8.59967     0.00000    -0.00000     0.00000
     4.00000    13.91969    13.91969     8.30310     0.00000     0.00000     0.00000
     4.10000    14.88007    14.88007     7.01406     0.00000    -0.00000     0.00000
     4.20000    14.17221    14.17221     4.76510     0.00000    -0.00000     0.00000
     4.30000    15.83240    15.83240     5.43678     0.00000     0.00000     0.00000
     4.40000    16.66167    16.66167     8.10567     0.00000     0.00000     0.00000
     4.50000    15.79703    15.79703     8.45604     0.00000     0.00000     0.00000
     4.60000    16.61609    16.61609    10.42689     0.00000     0.00000     0.00000
     4.70000    19.86872    19.86872    13.98363     0.00000    -0.00000     0.00000
     4.80000    18.58489    18.58489    13.80700     0.00000    -0.00000     0.00000
     4.90000    17.17307    17.17307    14.20890     0.00000     0.00000     0.00000
     5.00000    14.92635    14.92635    10.55256     0.00000     0.00000     0.00000
     5.10000    11.90125    11.90125     6.60662     0.00000     0.00000     0.00000
     5.20000    10.73683    10.73683     6.67193     0.00000    -0.00000     0.00000
     5.30000     9.81595     9.81595     7.49881     0.00000     0.00000     0.00000
     5.40000    10.48707    10.48707     8.89650     0.00000    -0.00000     0.00000
     5.50000     8.91220     8.91220     9.38124     0.00000    -0.00000     0.00000
     5.60000     8.59639     8.59639     8.55536     0.00000    -0.00000     0.00000
     5.70000     8.03361     8.03361     6.86866     0.00000    -0.00000     0.00000
     5.80000     8.26965     8.26965     7.08710     0.00000     0.00000     0.00000
     5.90000     9.11609     9.11609     7.02142     0.00000     0.00000     0.00000
     6.00000     9.57576     9.57576     8.60426     0.00000     0.00000     0.00000
     6.10000     7.41883     7.41883     7.17642     0.00000     0.00000     0.00000
     6.20000     6.94279     6.94279     7.28192     0.00000    -0.00000     0.00000
     6.30000     6.03991     6.03991     6.75316     0.00000     0.00000     0.00000
     6.40000     5.94783     5.94783     7.77938     0.00000    -0.00000     0.00000
     6.50000     5.81843     5.81843     8.11533     0.00000     0.00000     0.00000
     6.60000     6.93914     6.93914     8.57286     0.00000    -0.00000     0.00000
     6.70000     6.36627     6.36627     7.92833     0.00000     0.00000     0.00000
     6.80000     5.41866     5.41866     6.29114     0.00000     0.00000     0.00000
     6.90000     5.51275     5.51275     5.99050     0.00000     0.00000     0.00000
     7.00000     6.22665     6.22665     6.13775     0.00000     0.00000    -0.00000
     7.10000     6.95683     6.95683     7.02630     0.00000     0.00000     0.00000
     7.20000     5.71568     5.71568     7.08564     0.00000    -0.00000     0.00000
     7.30000     5.31061     5.31061     6.96980     0.00000    -0.00000     0.00000
     7.40000     4.69895     4.69895     7.44523     0.00000     0.00000    -0.00000
     7.50000     4.62605     4.62605     6.70135     0.00000    -0.00000     0.00000
     7.60000     4.89281     4.89281     5.57027     0.00000    -0.00000     0.00000
     7.70000     5.30135     5.30135     6.62943     0.00000     0.00000     0.00000
     7.80000     4.61134     4.61134     4.94115     0.00000     0.00000     0.00000
     7.90000     3.97112     3.97112     3.82633     0.00000     0.00000     0.00000
     8.00000     3.64707     3.64707     3.47756     0.00000     0.00000     0.00000
     8.10000     3.15791     3.15791     3.40283     0.00000     0.00000    -0.00000
     8.20000     3.05750     3.05750     3.89504     0.00000     0.00000     0.00000
     8.30000     3.02159     3.02159     3.66543     0.00000    -0.00000     0.00000
     8.40000     3.26862     3.26862     3.20919     0.00000     0.00000     0.00000
     8.50000     2.86474     2.86474     3.04360     0.00000     0.00000     0.00000
     8.60000     2.62389     2.62389     2.88271     0.00000     0.00000     0.00000
     8.70000     2.57124     2.57124     2.89824     0.00000     0.00000     0.00000
     8.80000     2.50280     2.50280     2.59422     0.00000     0.00000     0.00000
     8.90000     2.13135     2.13135     2.14946     0.00000     0.00000    -0.00000
     9.00000     2.02519     2.02519     2.42393     0.00000     0.00000    -0.00000
     9.10000     1.97079     1.97079     2.28137     0.00000     0.00000     0.00000
     9.20000     1.93228     1.93228     2.35753     0.00000     0.00000     0.00000
     9.30000     2.08032     2.08032     2.24092     0.00000     0.00000     0.00000
     9.40000     1.87656     1.87656     2.17839     0.00000    -0.00000     0.00000
     9.50000     1.73379     1.73379     2.00459     0.00000     0.00000    -0.00000
     9.60000     1.64253     1.64253     2.02182     0.00000    -0.00000     0.00000
     9.70000     1.72234     1.72234     1.90811     0.00000    -0.00000    -0.00000
     9.80000     1.63578     1.63578     2.00300     0.00000     0.00000    -0.00000
     9.90000     1.57347     1.57347     2.09855     0.00000     0.00000     0.00000
    10.00000     1.58354     1.58354     2.45099     0.00000     0.00000     0.00000
    10.10000     1.61220     1.61220     2.26033     0.00000     0.00000     0.00000
    10.20000     1.60199     1.60199     2.02375     0.00000     0.00000     0.00000
    10.30000     1.59682     1.59682     2.12904     0.00000     0.00000     0.00000
    10.40000     1.42679     1.42679     2.08856     0.00000    -0.00000     0.00000
    10.50000     1.42613     1.42613     2.33132     0.00000     0.00000     0.00000
    10.60000     1.43313     1.43313     1.95460     0.00000     0.00000     0.00000
    10.70000     1.41260     1.41260     1.90434     0.00000    -0.00000     0.00000
    10.80000     1.36934     1.36934     2.02620     0.00000     0.00000     0.00000
    10.90000     1.25126     1.25126     1.87630     0.00000    -0.00000    -0.00000
    11.00000     1.13990     1.13990     1.77041     0.00000    -0.00000     0.00000
    11.50000     0.94315     0.94315     1.28789     0.00000     0.00000    -0.00000
    12.00000     0.75052     0.75052     0.83539     0.00000     0.00000     0.00000
    12.50000     0.67792     0.67792     0.85248     0.00000     0.00000     0.00000
    13.00000     0.65069     0.65069     0.85314     0.00000     0.00000     0.00000
    13.50000     0.56827     0.56827     0.66885     0.00000     0.00000     0.00000
    14.00000     0.52656     0.52656     0.69223     0.00000    -0.00000     0.00000
    14.50000     0.41925     0.41925     0.55540     0.00000     0.00000    -0.00000
    15.00000     0.43815     0.43815     0.52532     0.00000     0.00000     0.00000
    15.50000     0.41728     0.41728     0.51166     0.00000     0.00000     0.00000
    16.00000     0.39797     0.39797     0.44907     0.00000    -0.00000     0.00000
    16.50000     0.37995     0.37995     0.42770     0.00000    -0.00000     0.00000
    17.00000     0.36821     0.36821     0.43583     0.00000    -0.00000     0.00000
    17.50000     0.31691     0.31691     0.39220     0.00000     0.00000    -0.00000
    18.00000     0.30047     0.30047     0.37053     0.00000     0.00000     0.00000
    18.50000     0.32014     0.32014     0.31583     0.00000     0.00000     0.00000
    19.00000     0.30747     0.30747     0.31041     0.00000     0.00000     0.00000
    19.50000     0.25595     0.25595     0.26945     0.00000    -0.00000     0.00000
    20.00000     0.20697     0.20697     0.23254     0.00000     0.00000     0.00000
    20.50000     0.23123     0.23123     0.26696     0.00000     0.00000     0.00000
    21.00000     0.24972     0.24972     0.31907     0.00000     0.00000    -0.00000
    21.50000     0.21225     0.21225     0.25436     0.00000    -0.00000     0.00000
    22.00000     0.24475     0.24475     0.31454     0.00000    -0.00000     0.00000
    22.50000     0.17431     0.17431     0.20065     0.00000     0.00000     0.00000
    23.00000     0.14811     0.14811     0.16953     0.00000     0.00000     0.00000
    23.50000     0.15006     0.15006     0.17536     0.00000     0.00000    -0.00000
    24.00000     0.17985     0.17985     0.17929     0.00000    -0.00000     0.00000
    24.50000     0.15209     0.15209     0.16267     0.00000     0.00000     0.00000
```

Every transition under 30 eV was moved up by the 0.377 eV that brings the gap to HSE06's, with its dipole kept, and ε₁ was found again. That takes the mean static permittivity from 7.79 to 7.27, with principal values from 6.19 to 7.81.

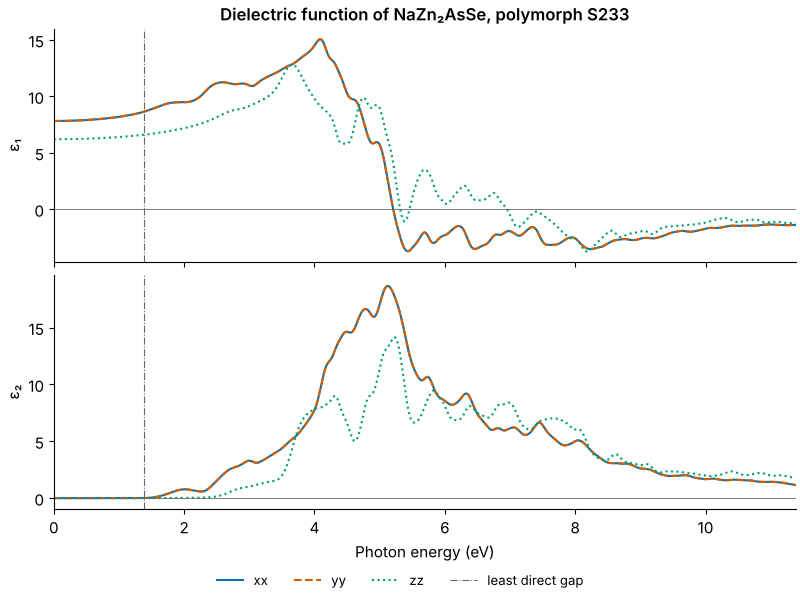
The real (top) and imaginary (bottom) diagonal parts of the dielectric tensor from independent transitions in r²SCAN+rVV10, moved up by 0.38 eV to HSE06's gap, smoothed by 0.05 eV.

The table gives the tensor that results, in the axes above, each value as a mean over 0.02 eV. The complex index is n + ik = √ε, the absorption coefficient is α = 4πk/λ, and the reflectance face on is |(√ε − 1)/(√ε + 1)|². In the table n, k and α are those of the mean of the tensor's diagonal, and R is the mean over its three principal polarisations.

| Energy (eV) | ε₁ xx | ε₁ yy | ε₁ zz | ε₂ xx | ε₂ yy | ε₂ zz | n | k | α (1/µm) | R (%) |
| --- | --- | --- | --- | --- | --- | --- | --- | --- | --- | --- |
| 0.0 | 7.81 | 7.81 | 6.19 | 0.00 | 0.00 | 0.00 | 2.697 | 0.000 | 0.00 | 21.0 |
| 0.4 | 7.87 | 7.87 | 6.23 | 0.00 | 0.00 | 0.00 | 2.706 | 0.000 | 0.00 | 21.1 |
| 0.5 | 7.90 | 7.90 | 6.24 | 0.00 | 0.00 | 0.00 | 2.711 | 0.000 | 0.00 | 21.2 |
| 0.6 | 7.94 | 7.94 | 6.26 | 0.00 | 0.00 | 0.00 | 2.717 | 0.000 | 0.00 | 21.2 |
| 0.7 | 7.99 | 7.99 | 6.29 | 0.00 | 0.00 | 0.00 | 2.724 | 0.000 | 0.00 | 21.3 |
| 0.8 | 8.04 | 8.04 | 6.32 | 0.00 | 0.00 | 0.00 | 2.733 | 0.000 | 0.00 | 21.5 |
| 0.9 | 8.11 | 8.11 | 6.35 | 0.00 | 0.00 | 0.00 | 2.743 | 0.000 | 0.00 | 21.6 |
| 1.0 | 8.18 | 8.18 | 6.39 | 0.00 | 0.00 | 0.00 | 2.754 | 0.000 | 0.00 | 21.7 |
| 1.1 | 8.27 | 8.27 | 6.44 | 0.00 | 0.00 | 0.00 | 2.768 | 0.000 | 0.00 | 21.9 |
| 1.2 | 8.38 | 8.38 | 6.49 | 0.00 | 0.00 | 0.00 | 2.783 | 0.000 | 0.00 | 22.1 |
| 1.3 | 8.50 | 8.50 | 6.55 | 0.00 | 0.00 | 0.00 | 2.802 | 0.000 | 0.00 | 22.4 |
| 1.4 | 8.66 | 8.66 | 6.61 | 0.00 | 0.00 | 0.00 | 2.824 | 0.000 | 0.00 | 22.6 |
| 1.5 | 8.86 | 8.86 | 6.68 | 0.04 | 0.04 | 0.00 | 2.852 | 0.004 | 0.07 | 23.0 |
| 1.6 | 9.08 | 9.08 | 6.76 | 0.13 | 0.13 | 0.00 | 2.882 | 0.015 | 0.25 | 23.4 |
| 1.7 | 9.29 | 9.29 | 6.85 | 0.28 | 0.28 | 0.00 | 2.911 | 0.032 | 0.56 | 23.7 |
| 1.8 | 9.44 | 9.44 | 6.95 | 0.51 | 0.51 | 0.01 | 2.934 | 0.058 | 1.06 | 24.0 |
| 1.9 | 9.48 | 9.48 | 7.05 | 0.69 | 0.69 | 0.01 | 2.946 | 0.079 | 1.52 | 24.2 |
| 2.0 | 9.47 | 9.47 | 7.18 | 0.80 | 0.80 | 0.02 | 2.952 | 0.092 | 1.86 | 24.3 |
| 2.1 | 9.51 | 9.51 | 7.31 | 0.73 | 0.73 | 0.02 | 2.964 | 0.083 | 1.77 | 24.5 |
| 2.2 | 9.77 | 9.77 | 7.47 | 0.60 | 0.60 | 0.03 | 3.002 | 0.069 | 1.54 | 24.9 |
| 2.3 | 10.25 | 10.25 | 7.66 | 0.51 | 0.51 | 0.05 | 3.064 | 0.058 | 1.36 | 25.7 |
| 2.4 | 10.89 | 10.89 | 7.88 | 0.94 | 0.94 | 0.08 | 3.146 | 0.103 | 2.51 | 26.7 |
| 2.5 | 11.19 | 11.19 | 8.15 | 1.53 | 1.53 | 0.15 | 3.194 | 0.168 | 4.25 | 27.3 |
| 2.6 | 11.27 | 11.27 | 8.44 | 2.10 | 2.10 | 0.29 | 3.222 | 0.232 | 6.12 | 27.8 |
| 2.7 | 11.14 | 11.14 | 8.69 | 2.58 | 2.58 | 0.53 | 3.227 | 0.294 | 8.05 | 28.0 |
| 2.8 | 11.04 | 11.04 | 8.82 | 2.74 | 2.74 | 0.80 | 3.226 | 0.324 | 9.20 | 28.1 |
| 2.9 | 11.18 | 11.18 | 8.92 | 3.01 | 3.01 | 0.90 | 3.249 | 0.356 | 10.45 | 28.4 |
| 3.0 | 10.96 | 10.96 | 9.14 | 3.45 | 3.45 | 1.01 | 3.243 | 0.406 | 12.35 | 28.6 |
| 3.1 | 11.06 | 11.06 | 9.41 | 2.95 | 2.95 | 1.15 | 3.261 | 0.360 | 11.32 | 28.6 |
| 3.2 | 11.49 | 11.49 | 9.68 | 3.29 | 3.29 | 1.31 | 3.323 | 0.396 | 12.86 | 29.4 |
| 3.3 | 11.80 | 11.80 | 10.02 | 3.64 | 3.64 | 1.44 | 3.375 | 0.430 | 14.38 | 30.1 |
| 3.4 | 12.04 | 12.04 | 10.57 | 3.99 | 3.99 | 1.53 | 3.430 | 0.462 | 15.94 | 30.9 |
| 3.5 | 12.38 | 12.38 | 11.64 | 4.35 | 4.35 | 1.84 | 3.519 | 0.499 | 17.69 | 32.0 |
| 3.6 | 12.72 | 12.72 | 12.72 | 4.92 | 4.92 | 3.15 | 3.617 | 0.599 | 21.85 | 33.3 |
| 3.7 | 12.95 | 12.95 | 12.90 | 5.33 | 5.33 | 5.28 | 3.668 | 0.724 | 27.14 | 34.2 |
| 3.8 | 13.46 | 13.46 | 11.78 | 5.99 | 5.99 | 6.81 | 3.690 | 0.849 | 32.69 | 35.1 |
| 3.9 | 13.84 | 13.84 | 10.65 | 6.77 | 6.77 | 7.51 | 3.698 | 0.949 | 37.52 | 35.7 |
| 4.0 | 14.36 | 14.36 | 9.83 | 7.67 | 7.67 | 7.89 | 3.732 | 1.037 | 42.05 | 36.4 |
| 4.1 | 15.55 | 15.55 | 9.02 | 9.92 | 9.92 | 7.90 | 3.849 | 1.201 | 49.92 | 38.1 |
| 4.2 | 12.99 | 12.99 | 8.37 | 13.95 | 13.95 | 9.13 | 3.761 | 1.641 | 69.87 | 40.3 |
| 4.3 | 13.34 | 13.34 | 8.23 | 12.78 | 12.78 | 9.20 | 3.746 | 1.547 | 67.42 | 39.6 |
| 4.4 | 11.62 | 11.62 | 5.34 | 13.28 | 13.28 | 7.12 | 3.482 | 1.612 | 71.90 | 37.9 |
| 4.5 | 9.98 | 9.98 | 5.75 | 14.57 | 14.57 | 6.72 | 3.412 | 1.751 | 79.88 | 38.4 |
| 4.6 | 9.90 | 9.90 | 6.88 | 14.09 | 14.09 | 4.26 | 3.384 | 1.598 | 74.51 | 36.6 |
| 4.7 | 9.02 | 9.02 | 9.68 | 16.29 | 16.29 | 5.91 | 3.539 | 1.813 | 86.36 | 40.4 |
| 4.8 | 6.95 | 6.95 | 10.16 | 16.97 | 16.97 | 9.48 | 3.505 | 2.065 | 100.47 | 43.0 |
| 4.9 | 5.55 | 5.55 | 9.13 | 15.66 | 15.66 | 8.86 | 3.297 | 2.031 | 100.88 | 41.8 |
| 5.0 | 6.12 | 6.12 | 9.58 | 17.14 | 17.14 | 11.22 | 3.471 | 2.185 | 110.74 | 44.0 |
| 5.1 | 3.27 | 3.27 | 6.16 | 18.88 | 18.88 | 12.91 | 3.290 | 2.567 | 132.68 | 47.1 |
| 5.2 | 0.07 | 0.07 | 4.89 | 18.25 | 18.25 | 14.29 | 3.057 | 2.769 | 145.96 | 49.3 |
| 5.3 | -2.24 | -2.24 | -0.04 | 16.68 | 16.68 | 13.46 | 2.662 | 2.932 | 157.48 | 51.4 |
| 5.4 | -3.99 | -3.99 | -2.11 | 13.99 | 13.99 | 8.79 | 2.161 | 2.835 | 155.16 | 51.5 |
| 5.5 | -3.40 | -3.40 | 1.21 | 11.53 | 11.53 | 6.48 | 2.019 | 2.437 | 135.87 | 44.9 |
| 5.6 | -2.81 | -2.81 | 2.91 | 10.42 | 10.42 | 6.79 | 2.043 | 2.254 | 127.92 | 42.9 |
| 5.7 | -1.20 | -1.20 | 3.98 | 10.42 | 10.42 | 8.42 | 2.269 | 2.150 | 124.20 | 41.4 |
| 5.8 | -3.22 | -3.22 | 3.30 | 10.11 | 10.11 | 9.30 | 2.104 | 2.340 | 137.53 | 45.5 |
| 5.9 | -2.62 | -2.62 | 0.68 | 8.74 | 8.74 | 8.75 | 1.917 | 2.280 | 136.35 | 44.5 |
| 6.0 | -2.51 | -2.51 | 0.09 | 8.86 | 8.86 | 8.66 | 1.911 | 2.301 | 139.96 | 44.7 |
| 6.1 | -1.84 | -1.84 | 0.93 | 8.14 | 8.14 | 6.83 | 1.850 | 2.083 | 128.77 | 40.6 |
| 6.2 | -1.37 | -1.37 | 1.38 | 8.45 | 8.45 | 6.93 | 1.937 | 2.050 | 128.84 | 39.6 |
| 6.3 | -1.64 | -1.64 | 2.51 | 9.24 | 9.24 | 7.26 | 2.041 | 2.102 | 134.19 | 40.5 |
| 6.4 | -3.61 | -3.61 | 1.11 | 8.52 | 8.52 | 8.05 | 1.813 | 2.307 | 149.63 | 45.7 |
| 6.5 | -3.44 | -3.44 | 0.88 | 7.25 | 7.25 | 7.20 | 1.658 | 2.180 | 143.63 | 44.6 |
| 6.6 | -3.22 | -3.22 | 0.79 | 6.69 | 6.69 | 7.11 | 1.613 | 2.117 | 141.63 | 44.0 |
| 6.7 | -2.81 | -2.81 | 1.24 | 5.86 | 5.86 | 6.95 | 1.571 | 1.982 | 134.60 | 42.2 |
| 6.8 | -1.86 | -1.86 | 1.76 | 6.48 | 6.48 | 8.36 | 1.801 | 1.974 | 136.02 | 40.2 |
| 6.9 | -2.18 | -2.18 | 0.40 | 5.77 | 5.77 | 8.18 | 1.641 | 2.003 | 140.06 | 41.6 |
| 7.0 | -2.09 | -2.09 | -0.45 | 6.06 | 6.06 | 8.51 | 1.659 | 2.072 | 147.00 | 42.3 |
| 7.1 | -2.30 | -2.30 | -1.85 | 6.14 | 6.14 | 7.26 | 1.535 | 2.123 | 152.75 | 44.0 |
| 7.2 | -2.13 | -2.13 | -1.23 | 5.48 | 5.48 | 6.17 | 1.443 | 1.978 | 144.37 | 41.8 |
| 7.3 | -1.62 | -1.62 | -0.67 | 5.57 | 5.57 | 5.92 | 1.505 | 1.889 | 139.78 | 39.0 |
| 7.4 | -1.51 | -1.51 | -0.06 | 6.53 | 6.53 | 6.28 | 1.659 | 1.944 | 145.77 | 38.9 |
| 7.5 | -3.21 | -3.21 | -0.73 | 6.46 | 6.46 | 6.78 | 1.517 | 2.165 | 164.54 | 45.3 |
| 7.6 | -3.16 | -3.16 | -0.91 | 5.60 | 5.60 | 6.96 | 1.433 | 2.112 | 162.70 | 45.6 |
| 7.7 | -3.21 | -3.21 | -1.38 | 5.14 | 5.14 | 7.01 | 1.364 | 2.112 | 164.82 | 46.7 |
| 7.8 | -2.95 | -2.95 | -2.44 | 4.56 | 4.56 | 6.60 | 1.256 | 2.088 | 165.04 | 47.4 |
| 7.9 | -2.55 | -2.55 | -2.51 | 4.75 | 4.75 | 6.39 | 1.291 | 2.050 | 164.18 | 45.6 |
| 8.0 | -2.48 | -2.48 | -2.32 | 5.22 | 5.22 | 5.81 | 1.324 | 2.044 | 165.74 | 44.8 |
| 8.1 | -3.20 | -3.20 | -3.51 | 5.03 | 5.03 | 6.02 | 1.223 | 2.191 | 179.84 | 49.8 |
| 8.2 | -3.57 | -3.57 | -3.90 | 4.45 | 4.45 | 4.59 | 1.031 | 2.178 | 181.02 | 53.5 |
| 8.3 | -3.49 | -3.49 | -3.19 | 3.83 | 3.83 | 3.68 | 0.918 | 2.058 | 173.14 | 53.6 |
| 8.4 | -3.43 | -3.43 | -2.68 | 3.50 | 3.50 | 3.45 | 0.877 | 1.987 | 169.18 | 53.0 |
| 8.5 | -3.03 | -3.03 | -2.12 | 3.10 | 3.10 | 3.31 | 0.852 | 1.859 | 160.15 | 50.5 |
| 8.6 | -2.73 | -2.73 | -1.90 | 3.07 | 3.07 | 4.18 | 0.941 | 1.827 | 159.24 | 47.7 |
| 8.7 | -2.70 | -2.70 | -2.67 | 2.95 | 2.95 | 3.28 | 0.833 | 1.839 | 162.12 | 50.6 |
| 8.8 | -2.69 | -2.69 | -2.23 | 3.02 | 3.02 | 3.13 | 0.847 | 1.804 | 160.86 | 49.1 |
| 8.9 | -2.76 | -2.76 | -2.07 | 2.83 | 2.83 | 3.10 | 0.817 | 1.787 | 161.24 | 49.7 |
| 9.0 | -2.60 | -2.60 | -1.98 | 2.54 | 2.54 | 2.82 | 0.763 | 1.725 | 157.35 | 49.9 |
| 9.1 | -2.51 | -2.51 | -1.77 | 2.56 | 2.56 | 3.08 | 0.802 | 1.704 | 157.21 | 48.1 |
| 9.2 | -2.66 | -2.66 | -2.24 | 2.37 | 2.37 | 2.43 | 0.690 | 1.731 | 161.38 | 52.8 |
| 9.3 | -2.44 | -2.44 | -1.72 | 2.09 | 2.09 | 2.15 | 0.652 | 1.620 | 152.73 | 51.1 |
| 9.4 | -2.28 | -2.28 | -1.57 | 1.91 | 1.91 | 2.41 | 0.659 | 1.573 | 149.85 | 49.9 |
| 9.5 | -2.04 | -2.04 | -1.46 | 1.99 | 1.99 | 2.31 | 0.688 | 1.523 | 146.64 | 46.9 |
| 9.6 | -1.91 | -1.91 | -1.47 | 1.94 | 1.94 | 2.34 | 0.693 | 1.498 | 145.74 | 46.0 |
| 9.7 | -1.96 | -1.96 | -1.39 | 2.06 | 2.06 | 2.23 | 0.703 | 1.505 | 148.01 | 45.6 |
| 9.8 | -2.01 | -2.01 | -1.33 | 1.84 | 1.84 | 2.18 | 0.655 | 1.488 | 147.80 | 47.3 |
| 9.9 | -1.83 | -1.83 | -1.23 | 1.73 | 1.73 | 2.03 | 0.641 | 1.430 | 143.45 | 46.0 |
| 10.0 | -1.73 | -1.73 | -1.21 | 1.62 | 1.62 | 1.98 | 0.623 | 1.395 | 141.42 | 45.9 |
| 10.1 | -1.61 | -1.61 | -0.99 | 1.81 | 1.81 | 1.94 | 0.678 | 1.366 | 139.79 | 42.1 |
| 10.2 | -1.64 | -1.64 | -0.86 | 1.63 | 1.63 | 2.05 | 0.658 | 1.347 | 139.21 | 42.8 |
| 10.3 | -1.57 | -1.57 | -0.73 | 1.55 | 1.55 | 2.15 | 0.665 | 1.315 | 137.26 | 42.0 |
| 10.4 | -1.42 | -1.42 | -0.99 | 1.66 | 1.66 | 2.53 | 0.726 | 1.343 | 141.53 | 40.5 |
| 10.5 | -1.46 | -1.46 | -1.16 | 1.57 | 1.57 | 2.17 | 0.661 | 1.341 | 142.73 | 42.7 |
| 10.6 | -1.47 | -1.47 | -1.03 | 1.56 | 1.56 | 2.00 | 0.646 | 1.320 | 141.83 | 42.5 |
| 10.7 | -1.43 | -1.43 | -0.91 | 1.59 | 1.59 | 2.15 | 0.678 | 1.309 | 142.01 | 40.9 |
| 10.8 | -1.42 | -1.42 | -0.87 | 1.46 | 1.46 | 2.17 | 0.656 | 1.291 | 141.35 | 41.7 |
| 10.9 | -1.37 | -1.37 | -1.29 | 1.42 | 1.42 | 2.19 | 0.635 | 1.321 | 145.92 | 43.4 |
| 11.0 | -1.33 | -1.33 | -1.07 | 1.43 | 1.43 | 1.97 | 0.630 | 1.280 | 142.69 | 42.0 |
| 11.1 | -1.38 | -1.38 | -1.05 | 1.40 | 1.40 | 1.91 | 0.613 | 1.284 | 144.43 | 43.0 |
| 11.2 | -1.41 | -1.41 | -1.23 | 1.34 | 1.34 | 1.93 | 0.588 | 1.304 | 147.99 | 45.0 |
| 11.3 | -1.41 | -1.41 | -1.24 | 1.23 | 1.23 | 1.86 | 0.557 | 1.291 | 147.86 | 46.5 |
| 11.5 | -1.30 | -1.30 | -1.24 | 1.04 | 1.04 | 1.70 | 0.508 | 1.241 | 144.60 | 47.8 |
| 12.0 | -1.04 | -1.04 | -1.20 | 0.88 | 0.88 | 1.17 | 0.431 | 1.130 | 137.43 | 48.4 |
| 12.5 | -0.80 | -0.80 | -0.80 | 0.73 | 0.73 | 0.84 | 0.391 | 0.978 | 123.85 | 46.0 |
| 13.0 | -0.61 | -0.61 | -0.61 | 0.66 | 0.66 | 0.83 | 0.407 | 0.881 | 116.09 | 41.2 |
| 13.5 | -0.52 | -0.52 | -0.54 | 0.63 | 0.63 | 0.78 | 0.406 | 0.833 | 113.92 | 39.4 |
| 14.0 | -0.39 | -0.39 | -0.31 | 0.53 | 0.53 | 0.68 | 0.399 | 0.725 | 102.87 | 36.1 |
| 14.5 | -0.33 | -0.33 | -0.31 | 0.49 | 0.49 | 0.66 | 0.397 | 0.693 | 101.80 | 35.1 |
| 15.0 | -0.17 | -0.17 | -0.20 | 0.38 | 0.38 | 0.52 | 0.376 | 0.566 | 85.98 | 32.3 |
| 15.5 | -0.06 | -0.06 | -0.10 | 0.44 | 0.44 | 0.50 | 0.442 | 0.521 | 81.78 | 24.7 |
| 16.0 | -0.03 | -0.03 | -0.07 | 0.40 | 0.40 | 0.47 | 0.437 | 0.488 | 79.15 | 24.1 |
| 16.5 | 0.04 | 0.04 | 0.06 | 0.41 | 0.41 | 0.46 | 0.487 | 0.436 | 72.94 | 19.0 |
| 17.0 | 0.10 | 0.10 | 0.11 | 0.38 | 0.38 | 0.45 | 0.508 | 0.394 | 67.86 | 16.4 |
| 17.5 | 0.11 | 0.11 | 0.11 | 0.36 | 0.36 | 0.43 | 0.502 | 0.380 | 67.35 | 16.4 |
| 18.0 | 0.16 | 0.16 | 0.14 | 0.31 | 0.31 | 0.36 | 0.507 | 0.323 | 58.94 | 14.6 |
| 18.5 | 0.23 | 0.23 | 0.18 | 0.30 | 0.30 | 0.39 | 0.553 | 0.300 | 56.26 | 11.5 |
| 19.0 | 0.26 | 0.26 | 0.25 | 0.32 | 0.32 | 0.32 | 0.574 | 0.277 | 53.35 | 10.1 |
| 19.5 | 0.24 | 0.24 | 0.25 | 0.29 | 0.29 | 0.29 | 0.559 | 0.259 | 51.19 | 10.5 |
| 20.0 | 0.28 | 0.28 | 0.31 | 0.24 | 0.24 | 0.25 | 0.575 | 0.210 | 42.64 | 8.9 |
| 20.5 | 0.34 | 0.34 | 0.38 | 0.20 | 0.20 | 0.24 | 0.616 | 0.172 | 35.81 | 6.7 |
| 21.0 | 0.40 | 0.40 | 0.43 | 0.26 | 0.26 | 0.32 | 0.672 | 0.210 | 44.64 | 5.4 |
| 21.5 | 0.38 | 0.38 | 0.38 | 0.24 | 0.24 | 0.33 | 0.648 | 0.210 | 45.73 | 6.1 |
| 22.0 | 0.39 | 0.39 | 0.36 | 0.21 | 0.21 | 0.24 | 0.640 | 0.170 | 38.01 | 5.8 |
| 22.5 | 0.40 | 0.40 | 0.40 | 0.18 | 0.18 | 0.20 | 0.649 | 0.140 | 31.97 | 5.2 |
| 23.0 | 0.43 | 0.43 | 0.42 | 0.17 | 0.17 | 0.19 | 0.664 | 0.133 | 31.09 | 4.7 |
| 23.5 | 0.46 | 0.46 | 0.47 | 0.15 | 0.15 | 0.18 | 0.691 | 0.117 | 27.96 | 3.8 |
| 24.0 | 0.51 | 0.51 | 0.49 | 0.15 | 0.15 | 0.17 | 0.721 | 0.108 | 26.17 | 3.0 |
| 24.5 | 0.51 | 0.51 | 0.51 | 0.15 | 0.15 | 0.16 | 0.721 | 0.107 | 26.65 | 3.0 |
| 25.0 | 0.53 | 0.53 | 0.53 | 0.14 | 0.14 | 0.16 | 0.734 | 0.102 | 25.76 | 2.7 |

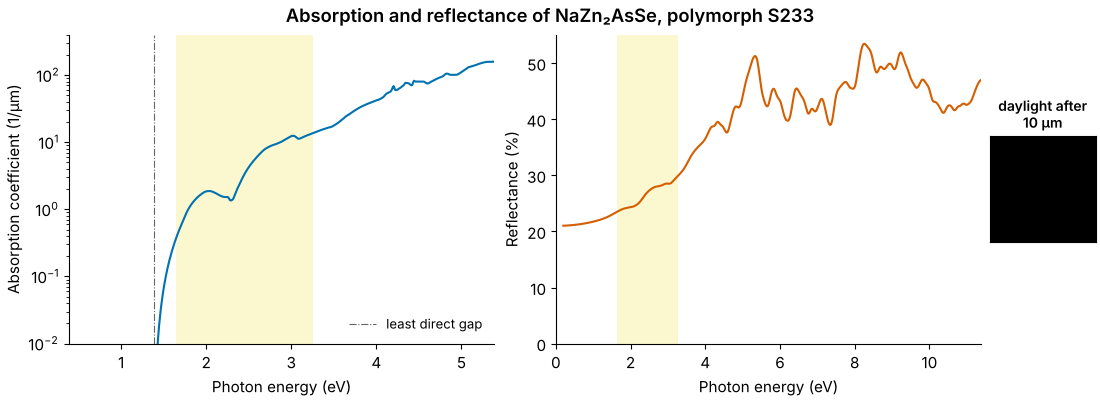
The absorption coefficient of the mean permittivity (left), and the reflectance face on as a mean over polarisations, smoothed by 0.05 eV (middle), moved up by 0.38 eV to HSE06's gap. Yellow marks the visible range. The square is the colour of daylight after 10 µm of the crystal, with no loss to reflection.

Daylight that has passed 10 µm of the crystal has the CIELAB coordinates L* 0, a* 0, b* 0, which is black. With no shift it has L* 0, a* 0, b* 0, which is black. Daylight and the eye are the CIE's standards, D65 and the observer of 1931.

These are the most prominent peaks of the mean ε₂ between bands below 11 eV, after smoothing by 0.1 eV. The shares are those of the transitions within 0.25 eV of each, by the shells on which they start and end.

| Energy (eV) | ε₂ | Largest shares |
| --- | --- | --- |
| 5.16 | 16.39 | Se p → Zn s 12%, As p → Zn s 10% and Se p → Zn p 8% |

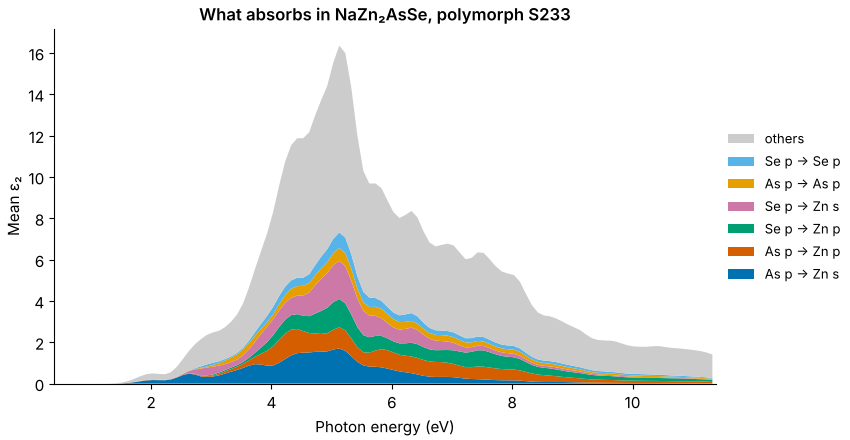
The mean ε₂, moved up by 0.38 eV to HSE06's gap, smoothed by 0.1 eV and split by the shells on which its transitions start and end. The shares are those at the coarser mesh's points, by the states' weights in the atoms' spheres.

#### Energy loss and films

A fast electron loses energy in proportion to −Im(1/ε), which peaks at a plasmon, where ε₁ passes through zero. A peak at which ε₁ stays far from zero comes from transitions between bands, and the main plasmon can lie above the range shown. Local fields, which are left out, move such peaks, and transitions above 30 eV count here only by their static part.

A free-standing film of thickness d passes the share |(1 − r²) e^(iδ) / (1 − r² e^(2iδ))|² of the light, with r = (√ε − 1)/(√ε + 1) and δ = 2π √ε d/λ. The table gives it in %, for the mean permittivity.

| Wavelength (nm) | 50 nm | 200 nm | 1000 nm |
| --- | --- | --- | --- |
| 193 | 0.0 | 0.0 | 0.0 |
| 248 | 0.2 | 0.0 | 0.0 |
| 355 | 26.3 | 1.5 | 0.0 |
| 405 | 32.5 | 5.0 | 0.0 |
| 486 | 32.6 | 16.6 | 0.3 |
| 589 | 34.7 | 58.3 | 10.6 |
| 656 | 35.8 | 46.5 | 14.6 |
| 1064 | 56.1 | 97.3 | 62.5 |
| 1550 | 72.1 | 52.8 | 41.8 |
| 2500 | 86.7 | 43.3 | 74.2 |

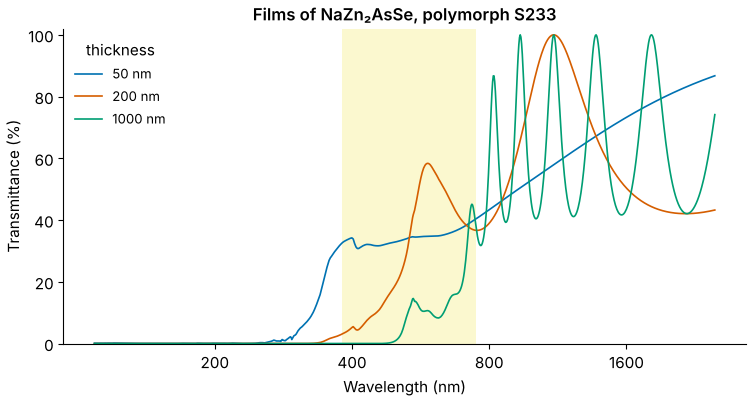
The transmittance of free-standing films of fine grains, with their interference fringes, moved up by 0.38 eV to HSE06's gap. Yellow marks the visible range.

#### Refractive index

Under the gap the principal indices are the roots of the tensor's eigenvalues, and the birefringence is the greatest less the least. The lattice's part, which lowers the index in the infrared, is left out.

| Wavelength (nm) | Least | Middle | Greatest | Mean | Birefringence |
| --- | --- | --- | --- | --- | --- |
| 1064 | 2.544 | 2.888 | 2.888 | 2.773 | 0.344 |
| 1550 | 2.514 | 2.836 | 2.836 | 2.728 | 0.322 |
| 2500 | 2.498 | 2.810 | 2.810 | 2.706 | 0.312 |
| 5000 | 2.491 | 2.799 | 2.799 | 2.696 | 0.308 |

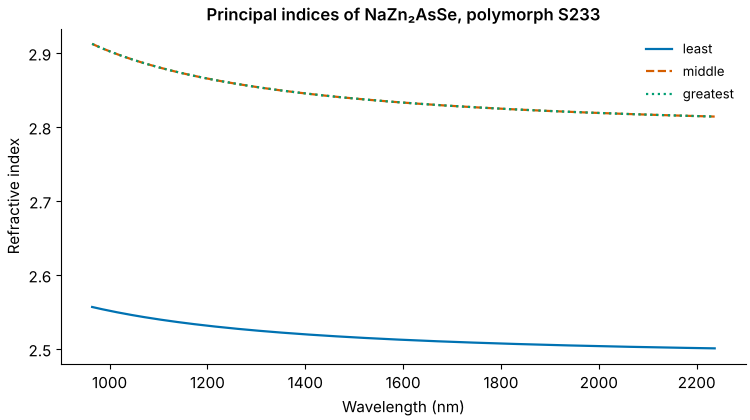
The three principal refractive indices where the crystal doesn't absorb by direct transitions, moved up by 0.38 eV to HSE06's gap. The lattice's part is left out.

Up to 1.04 eV the mean permittivity fits Sellmeier's form n² = 4.1474 + 3.1270 λ²/(λ² − 0.13954), with λ in µm, and misses by 7.2e-05 as a root mean square. From it come the group index, n − λ dn/dλ, and the dispersion of the group velocity, λ³/(2πc²) d²n/dλ². The lattice's part, which turns the dispersion negative in the infrared, is left out.

| Wavelength (nm) | Index | Group index | Dispersion (fs²/mm) |
| --- | --- | --- | --- |
| 1550 | 2.733 | 2.808 | 662 |
| 2500 | 2.710 | 2.737 | 368 |

#### Excitons

The band structure's run gave the edges' curvatures along x, y and z, as inverse masses in units of the free electron's: 4.262, 4.262, 0.157 for holes and 7.738, 7.738, 5.438 for electrons. Their means are 2.894 and 6.971, so the reduced mass is μ = 1/(2.894 + 6.971) = 0.101. With the electronic permittivity ε = 7.27, the hydrogen model binds an exciton by 13.606 eV × μ/ε² = 26 meV, at a radius of 0.529 Å × ε/μ = 38.0 Å. The model leaves out the masses' anisotropy, and the lattice's own screening, which would lower the binding. kT at 300 K is 25.9 meV.

#### As a solar absorber

A film of thickness d with a mirror behind it absorbs the share 1 − exp(−2αd) of each energy in the standard spectrum AM1.5G (ASTM G173, 1000 W/m²), which gives its short-circuit current J. Its dark current is taken as the emission of a perfect absorber with its gap of 1.3857 eV, without spin–orbit coupling, at 300 K: J₀ = 2πq (kT)³ (x² + 2x + 2) exp(−x)/(h³c²) = 4.29e-18 mA/cm², with q the electron's charge and x the gap over kT. So a weak edge lowers the current, and isn't allowed to raise the open-circuit voltage, V = kT ln(J/J₀ + 1)/q. The efficiency is the greatest power on the diode's curve, J × V × the fill factor, over the sunlight's. All the sunlight above the gap would give 33.4 mA/cm² and 33.5%, which is Shockley and Queisser's limit. Defects, reflection and transport are left out.

| Thickness (nm) | J (mA/cm²) | Share of the light above the gap (%) | V (V) | Fill factor | Efficiency (%) |
| --- | --- | --- | --- | --- | --- |
| 50 | 6.33 | 19 | 1.081 | 0.889 | 6.1 |
| 100 | 9.84 | 29 | 1.093 | 0.890 | 9.6 |
| 200 | 14.07 | 42 | 1.102 | 0.891 | 13.8 |
| 500 | 20.17 | 60 | 1.111 | 0.891 | 20.0 |
| 1000 | 24.01 | 72 | 1.116 | 0.892 | 23.9 |
| 2000 | 26.53 | 79 | 1.119 | 0.892 | 26.5 |
| 5000 | 28.79 | 86 | 1.121 | 0.892 | 28.8 |

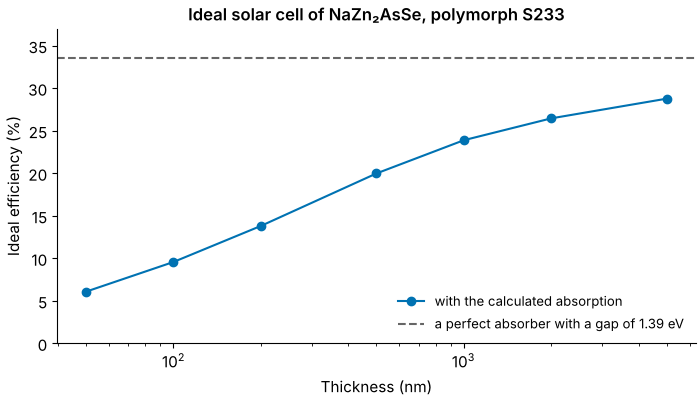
An ideal solar cell's efficiency against the film's thickness, with two passes of the light and a perfect absorber's dark current.

#### Error bars

Each value was found again from the coarser mesh's spectrum, and with the gap raised by its own error bar. Its error bar is the root of the sum of the two changes' squares. That covers the sampling of the Brillouin zone alone. The last column has each value with r²SCAN+rVV10's own gap, and so shows how much it hangs on the functional. Neither covers excitons, local fields or the lattice's motion.

|  | Finer mesh | Coarser mesh | Gap raised by its error bar | ± | With no shift |
| --- | --- | --- | --- | --- | --- |
| Mean electronic permittivity after the shift | 7.274 | 7.348 | 7.187 | 0.114 | 7.790 |
| Least principal permittivity | 6.195 | 6.189 | 6.130 | 0.065 | 6.577 |
| Greatest principal permittivity | 7.814 | 7.928 | 7.716 | 0.151 | 8.397 |
| Mean index at 1064 nm | 2.7730 | 2.7858 | 2.7523 | 0.0243 | – |
| Birefringence at 1064 nm without local fields | 0.3440 | 0.3648 | 0.3362 | 0.0223 | – |
| Energy at which absorption first reaches 1 per µm (eV) | 1.788 | 1.916 | 1.851 | 0.143 | 1.467 |
| Absorption 0.5 eV above the least direct gap (1/µm) | 1.46 | 0.88 | 1.52 | 0.59 | 1.15 |
| Absorption 1 eV above the least direct gap (1/µm) | 2.30 | 3.98 | 2.37 | 1.68 | 1.91 |
| Ideal solar efficiency of a 500 nm film (%) | 19.98 | 18.54 | 19.55 | 1.50 | 19.37 |
| Ideal solar efficiency of a 2 µm film (%) | 26.45 | 24.57 | 25.86 | 1.97 | 25.67 |
| Solar limit of a perfect absorber with the same gap (%) | 33.55 | 33.55 | 32.66 | 0.88 | 31.60 |
| Reflectance at 589 nm (%) | 24.49 | 25.37 | 24.27 | 0.91 | 27.63 |

The error bar of HSE06's gaps is the 0.0708 eV between its two meshes, and covers the mesh alone.

#### Limits

The shift rests on HSE06. Another hybrid can give another gap, which the error bars don't cover.

Tetrahedra give too little absorption just above a light band's edge, and that converges slowly with the mesh. So the onset may be too high, and any thin film's efficiency too low, by more than their error bars.

Local fields differ between the axes, so they can change the birefringence by far more than its error bar here. A self-consistent response to a field includes them, and this spectrum doesn't.



Further known sources of error: the limited number of empty bands.

## Carrier masses and polarons of NaZn2AsSe (S233)

The bands are VASP's, in r²SCAN, with a Hubbard U where the polymorph has one.

The values are those of state S233, which stands for the polymorph.

### The bands

The cell, in Å, is the one relaxed in r²SCAN+rVV10, with 10 atoms. Tensors below are in its Cartesian frame, directions in square brackets are the nearest short multiples of its vectors, within 8°, and k-points are fractions of its reciprocal vectors.

```
    4.0911     0.0000     0.0000
   -2.0456     3.5430     0.0000
    0.0000     0.0000    14.6154
```

The density was found in r²SCAN with spin–orbit coupling, in VASP, with plane waves to 500 eV on a 7×7×2 mesh. rVV10, which serves the forces, is left out.

VASP printed these iterations, with the energy, its change and the residuals:

```
       N       E                     dE             d eps       ncg     rms          rms(c)
DAV:   1    -0.108009577142E+03   -0.10801E+03   -0.36897E+00  5910   0.305E+01    0.245E+00
DAV:   2    -0.107861489998E+03    0.14809E+00   -0.43049E-01  6210   0.127E+01    0.132E+00
DAV:   3    -0.107832157016E+03    0.29333E-01   -0.24908E-01  5745   0.990E+00    0.393E-01
DAV:   4    -0.107831332393E+03    0.82462E-03   -0.20261E-02  6705   0.273E+00    0.150E-01
DAV:   5    -0.107831298091E+03    0.34302E-04   -0.43243E-03  6930   0.700E-01    0.811E-02
DAV:   6    -0.107831249123E+03    0.48968E-04   -0.32581E-04  6015   0.291E-01    0.636E-02
DAV:   7    -0.107830917796E+03    0.33133E-03   -0.36647E-04  6660   0.346E-01    0.128E-02
DAV:   8    -0.107830900905E+03    0.16891E-04   -0.44292E-05  3120   0.153E-01    0.907E-03
DAV:   9    -0.107830882602E+03    0.18303E-04   -0.13436E-05  2880   0.562E-02    0.482E-03
DAV:  10    -0.107830869329E+03    0.13273E-04   -0.10762E-05  2880   0.681E-02    0.218E-03
DAV:  11    -0.107830871960E+03   -0.26317E-05   -0.47341E-06  2880   0.462E-02    0.132E-03
DAV:  12    -0.107830870629E+03    0.13313E-05   -0.51213E-06  2835   0.183E-02
   1 F= -.10783087E+03 E0= -.10783087E+03  d E =-.276270E-28  mag=     0.0000    -0.0000    -0.0000
```

Transport needs the bands' slopes within a few kT of each edge, which a uniform mesh smooths over where a valley is narrow. So the levels were found on a 12×12×4 mesh, and its spacing was then halved, up to three times, wherever a band bends sharply near an edge. That gave 70 distinct k-points, 57 of them on the uniform mesh. 10 valence and 8 conduction bands come within 1.2 eV of the edges, and BoltzTraP2 fitted each by a Fourier series that reaches 216 Å in real space.

These are the levels in eV that VASP returned at the 26 k-points that come nearest to either edge, with the nearest first. V1 is the highest valence level and C1 the lowest conduction level.

| k | V3 | V2 | V1 | C1 | C2 | C3 |
| --- | --- | --- | --- | --- | --- | --- |
| (0, 0, 0) | 2.8616 | 2.9103 | 2.9103 | 3.8676 | 3.8676 | 4.7080 |
| (0, 0, 0.062) | 2.8621 | 2.9099 | 2.9099 | 3.8828 | 3.8828 | 4.7091 |
| (0, 0, 0.125) | 2.8635 | 2.9085 | 2.9085 | 3.9261 | 3.9261 | 4.7126 |
| (0, 0, 0.188) | 2.8658 | 2.9063 | 2.9063 | 3.9920 | 3.9920 | 4.7087 |
| (0, 0, 0.25) | 2.8688 | 2.9033 | 2.9033 | 4.0734 | 4.0734 | 4.6742 |
| (0, 0, 0.375) | 2.8768 | 2.8954 | 2.8954 | 4.2559 | 4.2559 | 4.5737 |
| (0, 0, 0.5) | 2.8862 | 2.8862 | 2.8862 | 4.4311 | 4.4311 | 4.4311 |
| (0, 0.021, 0) | 2.8305 | 2.8746 | 2.8752 | 3.9075 | 3.9100 | 4.7589 |
| (0, 0.021, 0.062) | 2.8309 | 2.8744 | 2.8750 | 3.9221 | 3.9246 | 4.7601 |
| (0, 0.021, 0.125) | 2.8323 | 2.8735 | 2.8741 | 3.9637 | 3.9665 | 4.7625 |
| (0, 0.021, 0.188) | 2.8346 | 2.8720 | 2.8726 | 4.0274 | 4.0305 | 4.7371 |
| (0, 0.042, 0) | 2.7698 | 2.8150 | 2.8166 | 4.0131 | 4.0185 | 4.8655 |
| (0, 0.042, 0.125) | 2.7717 | 2.8136 | 2.8153 | 4.0648 | 4.0708 | 4.8441 |
| (0, 0.042, 0.25) | 2.7773 | 2.8093 | 2.8112 | 4.1982 | 4.2054 | 4.7812 |
| (0, 0.042, 0.375) | 2.7855 | 2.8020 | 2.8041 | 4.3688 | 4.3775 | 4.6782 |
| (0, 0.042, 0.5) | 2.7927 | 2.7950 | 2.7950 | 4.5370 | 4.5370 | 4.5472 |
| (0, 0.083, 0) | 2.6372 | 2.6964 | 2.6977 | 4.3275 | 4.3383 | 5.1359 |
| (0, 0.083, 0.25) | 2.6462 | 2.6872 | 2.6888 | 4.4867 | 4.5005 | 5.0477 |
| (0, 0.083, 0.5) | 2.6653 | 2.6676 | 2.6676 | 4.8014 | 4.8014 | 4.8213 |
| (0.083, 0.083, 0) | 2.3305 | 2.3885 | 2.3942 | 4.8739 | 4.8875 | 5.6509 |
| (0.083, 0.083, 0.25) | 2.3343 | 2.3761 | 2.3822 | 5.0030 | 5.0209 | 5.5506 |
| (0, 0.5, 0) | 1.2637 | 1.3827 | 1.3827 | 4.3981 | 4.3981 | 4.9499 |
| (0, 0.167, 0) | 2.2743 | 2.3633 | 2.3637 | 4.9969 | 5.0095 | 5.7311 |
| (0.083, 0.083, 0.5) | 2.3414 | 2.3609 | 2.3609 | 5.2884 | 5.2884 | 5.3209 |
| (0, 0.167, 0.25) | 2.2871 | 2.3489 | 2.3497 | 5.1121 | 5.1286 | 5.6333 |
| (0, 0.167, 0.5) | 2.3167 | 2.3181 | 2.3181 | 5.3793 | 5.3793 | 5.4054 |

BoltzTraP2 returned 2.9103 eV for the valence band's top and 3.8676 eV for the conduction band's bottom. Their difference is a gap of 0.957 eV, against 1.008 eV in the run that relaxed the cell, which had rVV10 and other settings, and no spin–orbit coupling. A semilocal gap is too narrow, and a hybrid functional widens it by mixing in exact exchange. In separate runs in our DFT code, the dielectric-dependent hybrid of r²SCAN made this state's gap 0.722 eV wider than r²SCAN did, so for transport the two sides were moved that much further apart. That matters only for carriers that heat excites across it, and leaves the masses as they are.

A series can swing between its points, so 24 further k-points beside the edges were calculated and kept out of the fit:

| k | V1 calculated | V1 fitted | C1 calculated | C1 fitted |
| --- | --- | --- | --- | --- |
| (0.002, −0.008, −0.011) | 2.9051 | 2.9048 | 3.8731 | 3.8733 |
| (−0.013, 0.009, 0.028) | 2.8981 | 2.8976 | 3.8831 | 3.8833 |
| (−0.008, 0.024, −0.071) | 2.8740 | 2.8741 | 3.9273 | 3.9273 |
| (−0.034, 0.064, 0.057) | 2.7781 | 2.7776 | 4.1140 | 4.1133 |
| (0.002, −0.008, 0.239) | 2.8990 | 2.8990 | 4.0626 | 4.0629 |
| (−0.013, 0.009, 0.278) | 2.8906 | 2.8910 | 4.1230 | 4.1178 |
| (−0.008, 0.024, 0.179) | 2.8720 | 2.8720 | 4.0190 | 4.0190 |
| (−0.034, 0.064, 0.307) | 2.7690 | 2.7681 | 4.3524 | 4.3506 |
| (0.002, −0.008, 0.489) | 2.8825 | 2.8819 | 4.4200 | 4.4319 |
| (−0.013, 0.009, −0.472) | 2.8777 | 2.8765 | 4.4016 | 4.4254 |
| (−0.008, 0.024, 0.429) | 2.8590 | 2.8587 | 4.3635 | 4.3870 |
| (−0.034, 0.064, −0.443) | 2.7599 | 2.7556 | 4.5368 | 4.5657 |
| (0.002, 0.075, −0.011) | 2.7200 | 2.7192 | 4.2687 | 4.2689 |
| (−0.013, 0.092, 0.028) | 2.6862 | 2.6866 | 4.3551 | 4.3542 |
| (−0.008, 0.107, −0.071) | 2.6260 | 2.6291 | 4.5139 | 4.5105 |
| (−0.034, 0.147, 0.057) | 2.4912 | 2.4917 | 4.7670 | 4.7645 |
| (0.002, 0.075, 0.239) | 2.7124 | 2.7115 | 4.4193 | 4.4177 |
| (−0.013, 0.092, 0.278) | 2.6753 | 2.6753 | 4.5431 | 4.5488 |
| (−0.008, 0.107, 0.179) | 2.6215 | 2.6246 | 4.5813 | 4.5743 |
| (−0.034, 0.147, 0.307) | 2.4745 | 2.4741 | 4.9536 | 4.9754 |
| (0.002, 0.492, −0.011) | 1.3859 | 1.3832 | 4.3989 | 4.3992 |
| (−0.013, −0.491, 0.028) | 1.3912 | 1.3805 | 4.4056 | 4.4052 |
| (−0.008, −0.476, −0.071) | 1.3925 | 1.3856 | 4.4152 | 4.4131 |
| (−0.034, −0.436, 0.057) | 1.4150 | 1.4022 | 4.4796 | 4.4785 |

Over all the bands, weighted by how near each level is to its edge, the root mean square miss is 1.2 meV. The series doesn't overshoot the calculated edges.

### Valleys and band edges

A valley is a minimum of a band's distance from the gap. Minima with a barrier of under 15 meV between them count as one valley, which is placed at a point of symmetry if it holds one, and its depth is that of its lowest point. These lie within 0.3 eV of their edge. Copies are those that symmetry makes, less any that are joined in that way, and more copies or bands hold more carriers at the same energy. Each band here holds one electron to a cell, since the two spins are counted apart.

| Carriers | k | Depth (eV) | Copies | Bands |
| --- | --- | --- | --- | --- |
| holes | (0, 0, 0) | 0.000 | 1 | 2 |
| holes | (0, 0, 0.5) | 0.024 | 1 | 2 |
| holes | (0, 0, 0) | 0.166 | 1 | 2 |
| holes | (0, 0, 0.5) | 0.195 | 1 | 2 |
| electrons | (0, 0, 0) | 0.000 | 1 | 2 |

The highest valence band is 1.72 eV wide among the calculated points, and the lowest conduction band 2.01 eV.

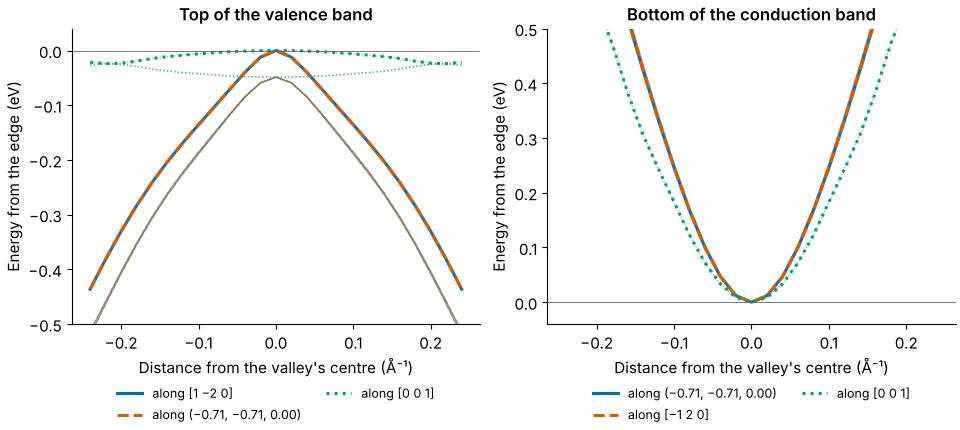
The interpolated bands of NaZn2AsSe (S233) near each edge, in r²SCAN with spin–orbit coupling, along the three principal axes of that side's conductivity. Thick lines are the band at the edge, and thin ones any of the next three that come into view. The two panels have their own scales.

The band at the holes' edge, in eV from that edge, through k = (0, 0, 0):

| Distance (Å⁻¹) | Along [1 −2 0] | Along (−0.71, −0.71, 0.00) | Along [0 0 1] |
| --- | --- | --- | --- |
| −0.24 | −0.4362 | −0.4362 | −0.0215 |
| −0.22 | −0.3814 | −0.3814 | −0.0240 |
| −0.20 | −0.3304 | −0.3304 | −0.0232 |
| −0.18 | −0.2836 | −0.2836 | −0.0194 |
| −0.16 | −0.2412 | −0.2412 | −0.0146 |
| −0.14 | −0.2030 | −0.2030 | −0.0112 |
| −0.12 | −0.1682 | −0.1682 | −0.0085 |
| −0.10 | −0.1355 | −0.1355 | −0.0061 |
| −0.08 | −0.1037 | −0.1037 | −0.0039 |
| −0.06 | −0.0716 | −0.0716 | −0.0022 |
| −0.04 | −0.0398 | −0.0398 | −0.0010 |
| −0.02 | −0.0121 | −0.0121 | −0.0002 |
| 0.00 | 0.0000 | 0.0000 | 0.0000 |
| 0.02 | −0.0121 | −0.0121 | −0.0002 |
| 0.04 | −0.0398 | −0.0398 | −0.0010 |
| 0.06 | −0.0716 | −0.0716 | −0.0022 |
| 0.08 | −0.1037 | −0.1037 | −0.0039 |
| 0.10 | −0.1355 | −0.1355 | −0.0061 |
| 0.12 | −0.1682 | −0.1682 | −0.0085 |
| 0.14 | −0.2030 | −0.2030 | −0.0112 |
| 0.16 | −0.2412 | −0.2412 | −0.0146 |
| 0.18 | −0.2836 | −0.2836 | −0.0194 |
| 0.20 | −0.3304 | −0.3304 | −0.0232 |
| 0.22 | −0.3814 | −0.3814 | −0.0240 |
| 0.24 | −0.4362 | −0.4362 | −0.0215 |

Its rise is its mean move away from the gap at ±0.04 Å⁻¹, and a parabola has m/mₑ = 3.81 eV Å² × k² over that rise. These masses are the fitted series' at this one point, and the next section's average over all the warm carriers. A rise that is smaller than the fit's miss of 1.2 meV gives only a rough one.

| Along | Rise (meV) | Mass (mₑ) |
| --- | --- | --- |
| [1 −2 0] | 39.80 | 0.15 |
| (−0.71, −0.71, 0.00) | 39.80 | 0.15 |
| [0 0 1] | 1.00 | 6.1 |

The band at the electrons' edge, in eV from that edge, through k = (0, 0, 0):

| Distance (Å⁻¹) | Along (−0.71, −0.71, 0.00) | Along [−1 2 0] | Along [0 0 1] |
| --- | --- | --- | --- |
| −0.24 | 0.9130 | 0.9130 | 0.5129 |
| −0.22 | 0.8153 | 0.8153 | 0.5612 |
| −0.20 | 0.7160 | 0.7160 | 0.5444 |
| −0.18 | 0.6166 | 0.6166 | 0.4727 |
| −0.16 | 0.5186 | 0.5186 | 0.3830 |
| −0.14 | 0.4232 | 0.4232 | 0.3055 |
| −0.12 | 0.3317 | 0.3317 | 0.2429 |
| −0.10 | 0.2457 | 0.2457 | 0.1830 |
| −0.08 | 0.1674 | 0.1674 | 0.1227 |
| −0.06 | 0.0997 | 0.0997 | 0.0719 |
| −0.04 | 0.0465 | 0.0465 | 0.0333 |
| −0.02 | 0.0120 | 0.0120 | 0.0084 |
| 0.00 | 0.0000 | 0.0000 | 0.0000 |
| 0.02 | 0.0120 | 0.0120 | 0.0084 |
| 0.04 | 0.0465 | 0.0465 | 0.0333 |
| 0.06 | 0.0997 | 0.0997 | 0.0719 |
| 0.08 | 0.1674 | 0.1674 | 0.1227 |
| 0.10 | 0.2457 | 0.2457 | 0.1830 |
| 0.12 | 0.3317 | 0.3317 | 0.2429 |
| 0.14 | 0.4232 | 0.4232 | 0.3055 |
| 0.16 | 0.5186 | 0.5186 | 0.3830 |
| 0.18 | 0.6166 | 0.6166 | 0.4727 |
| 0.20 | 0.7160 | 0.7160 | 0.5444 |
| 0.22 | 0.8153 | 0.8153 | 0.5612 |
| 0.24 | 0.9130 | 0.9130 | 0.5129 |

Its rises and masses are found in the same way.

| Along | Rise (meV) | Mass (mₑ) |
| --- | --- | --- |
| (−0.71, −0.71, 0.00) | 46.50 | 0.13 |
| [−1 2 0] | 46.50 | 0.13 |
| [0 0 1] | 33.30 | 0.18 |

### Effective masses

The mass that counts for conduction averages over every valley and band that the carriers occupy. With one time τ between collisions, σ = ne²τ/m, so the calculated σ/τ and n give the tensor 1/m without any knowledge of τ.

For holes at 300 K, BoltzTraP2 returned these densities and conductivities, with σ/τ in 10¹⁶ S/(m s):

| Fermi level into the band (eV) | Holes per cm³ | xx | xy | xz | yy | yz | zz |
| --- | --- | --- | --- | --- | --- | --- | --- |
| −0.180 | 1.22×10¹⁶ | 0.1516 | 0.0000 | 0.0000 | 0.1516 | 0.0000 | 0.0024 |
| −0.160 | 2.63×10¹⁶ | 0.3285 | 0.0000 | 0.0000 | 0.3285 | 0.0000 | 0.0052 |
| −0.140 | 5.71×10¹⁶ | 0.7115 | 0.0000 | 0.0000 | 0.7115 | 0.0000 | 0.0112 |
| −0.120 | 1.24×10¹⁷ | 1.5395 | 0.0000 | 0.0000 | 1.5395 | 0.0000 | 0.0241 |
| −0.100 | 2.67×10¹⁷ | 3.3238 | 0.0000 | 0.0000 | 3.3238 | 0.0000 | 0.0521 |
| −0.080 | 5.75×10¹⁷ | 7.1427 | 0.0000 | 0.0000 | 7.1427 | 0.0000 | 0.1117 |
| −0.060 | 1.23×10¹⁸ | 15.2022 | 0.0000 | 0.0000 | 15.2022 | 0.0000 | 0.2367 |
| −0.040 | 2.59×10¹⁸ | 31.7391 | 0.0000 | 0.0000 | 31.7391 | 0.0000 | 0.4901 |
| −0.020 | 5.30×10¹⁸ | 63.9465 | 0.0000 | 0.0000 | 63.9465 | 0.0000 | 0.9708 |
| 0.000 | 1.04×10¹⁹ | 121.5670 | 0.0000 | 0.0000 | 121.5670 | 0.0000 | 1.7897 |
| +0.020 | 1.91×10¹⁹ | 213.3760 | 0.0000 | 0.0000 | 213.3760 | 0.0000 | 2.9910 |
| +0.040 | 3.26×10¹⁹ | 341.8020 | 0.0000 | 0.0000 | 341.8020 | 0.0000 | 4.4912 |
| +0.060 | 5.16×10¹⁹ | 500.5890 | 0.0000 | 0.0000 | 500.5890 | 0.0000 | 6.1521 |
| +0.080 | 7.64×10¹⁹ | 678.4250 | 0.0000 | 0.0000 | 678.4250 | 0.0000 | 7.9221 |

Between those rows, the 1.0×10¹⁷ holes per cm³ of a net doping of 10¹⁷ have this σ/τ, in the same unit:

```
    1.2464     0.0000     0.0000
    0.0000     1.2464     0.0000
    0.0000     0.0000     0.0195
```

Dividing by ne²/mₑ = 0.2818, also in that unit, gives 1/m in 1/mₑ:

```
    4.423     0.000     0.000
    0.000     4.423     0.000
    0.000     0.000     0.069
```

Its principal masses are 0.23 along [−1 2 0], 0.23 along (0.71, 0.71, 0.00) and 14 along [0 0 1]. The conductivity mass of grains side by side is their harmonic mean, 0.337 mₑ. The Fermi level lies 0.125 eV from the edge, inside the gap, where one parabolic band of free electrons would hold 1.95×10¹⁷ per cm³. The density-of-states mass is therefore (1.00×10¹⁷/1.95×10¹⁷)^(2/3) = 0.640 mₑ.

With four different tenths of the k-points left out of the fit, though never the two at the edges, the conductivity mass is 0.3380, 0.3466, 0.3365 and 0.3380. Its largest change, 0.010 mₑ, is taken as the error from the sampling.

For electrons at 300 K, BoltzTraP2 returned these densities and conductivities, with σ/τ in 10¹⁶ S/(m s):

| Fermi level into the band (eV) | Electrons per cm³ | xx | xy | xz | yy | yz | zz |
| --- | --- | --- | --- | --- | --- | --- | --- |
| −0.119 | 1.38×10¹⁶ | 0.2847 | 0.0000 | 0.0000 | 0.2847 | 0.0000 | 0.1984 |
| −0.099 | 2.97×10¹⁶ | 0.6145 | 0.0000 | 0.0000 | 0.6145 | 0.0000 | 0.4283 |
| −0.079 | 6.39×10¹⁶ | 1.3205 | 0.0000 | 0.0000 | 1.3205 | 0.0000 | 0.9203 |
| −0.059 | 1.36×10¹⁷ | 2.8101 | 0.0000 | 0.0000 | 2.8101 | 0.0000 | 1.9589 |
| −0.039 | 2.85×10¹⁷ | 5.8655 | 0.0000 | 0.0000 | 5.8655 | 0.0000 | 4.0908 |
| −0.019 | 5.76×10¹⁷ | 11.8159 | 0.0000 | 0.0000 | 11.8159 | 0.0000 | 8.2475 |
| +0.001 | 1.10×10¹⁸ | 22.4788 | 0.0000 | 0.0000 | 22.4788 | 0.0000 | 15.7109 |
| +0.021 | 1.97×10¹⁸ | 39.5987 | 0.0000 | 0.0000 | 39.5987 | 0.0000 | 27.7276 |
| +0.041 | 3.23×10¹⁸ | 64.0833 | 0.0000 | 0.0000 | 64.0833 | 0.0000 | 44.9741 |
| +0.061 | 4.91×10¹⁸ | 95.8032 | 0.0000 | 0.0000 | 95.8032 | 0.0000 | 67.4162 |
| +0.081 | 7.02×10¹⁸ | 134.0100 | 0.0000 | 0.0000 | 134.0100 | 0.0000 | 94.6078 |
| +0.101 | 9.52×10¹⁸ | 177.8170 | 0.0000 | 0.0000 | 177.8170 | 0.0000 | 125.9770 |
| +0.121 | 1.24×10¹⁹ | 226.4810 | 0.0000 | 0.0000 | 226.4810 | 0.0000 | 160.8960 |
| +0.141 | 1.57×10¹⁹ | 279.5110 | 0.0000 | 0.0000 | 279.5110 | 0.0000 | 198.6800 |
| +0.161 | 1.93×10¹⁹ | 336.5480 | 0.0000 | 0.0000 | 336.5480 | 0.0000 | 238.7010 |
| +0.181 | 2.34×10¹⁹ | 397.2690 | 0.0000 | 0.0000 | 397.2690 | 0.0000 | 280.4430 |

Between those rows, the 1.0×10¹⁷ electrons per cm³ of a net doping of 10¹⁷ have this σ/τ, in the same unit:

```
    2.0649     0.0000     0.0000
    0.0000     2.0649     0.0000
    0.0000     0.0000     1.4393
```

Dividing by ne²/mₑ = 0.2818, also in that unit, gives 1/m in 1/mₑ:

```
    7.328     0.000     0.000
    0.000     7.328     0.000
    0.000     0.000     5.108
```

Its principal masses are 0.14 along (0.71, 0.71, 0.00), 0.14 along [−1 2 0] and 0.20 along [0 0 1]. The conductivity mass of grains side by side is their harmonic mean, 0.152 mₑ. The Fermi level lies 0.067 eV from the edge, inside the gap, where one parabolic band of free electrons would hold 1.80×10¹⁸ per cm³. The density-of-states mass is therefore (1.00×10¹⁷/1.80×10¹⁸)^(2/3) = 0.146 mₑ.

With four different tenths of the k-points left out of the fit, though never the two at the edges, the conductivity mass is 0.1516, 0.1516, 0.1518 and 0.1517. Its largest change, 2.4×10⁻⁴ mₑ, is taken as the error from the sampling.

Hotter carriers reach further from the edge, where a band is no longer a parabola and other valleys begin:

| Carriers | T (K) | Lightest | Middle | Heaviest | Conductivity mass | Density-of-states mass |
| --- | --- | --- | --- | --- | --- | --- |
| holes | 300 | 0.226 | 0.226 | 14.4 | 0.337 | 0.640 |
| holes | 600 | 0.318 | 0.318 | 25.3 | 0.474 | 0.762 |
| holes | 900 | 0.367 | 0.367 | over 30 | 0.548 | 0.837 |
| electrons | 300 | 0.136 | 0.136 | 0.196 | 0.152 | 0.146 |
| electrons | 600 | 0.151 | 0.151 | 0.214 | 0.167 | 0.154 |
| electrons | 900 | 0.166 | 0.166 | 0.235 | 0.184 | 0.164 |

A semilocal gap is too narrow, and that can make light carriers too light. As a check, the levels 0.04 Å⁻¹ to either side of each edge were calculated in r²SCAN and in the hybrid HSE06, both without spin–orbit coupling, though on different meshes, of 7×7×2 and 5×5×2. Bands that meet at an edge are averaged. Between the two edges' k-points the gap is 1.04 eV in r²SCAN and 1.39 eV in HSE06.

VASP printed this for the hybrid's density:

```
       N       E                     dE             d eps       ncg     rms          rms(c)
DAV:   1    -0.346124584038E+02   -0.34612E+02   -0.33700E+00  2280   0.408E+01    0.270E+00
DAV:   2    -0.345702187225E+02    0.42240E-01   -0.66538E-01  2280   0.102E+01    0.208E+00
DAV:   3    -0.345382273969E+02    0.31991E-01   -0.11057E-01  1920   0.620E+00    0.144E+00
DAV:   4    -0.345351055285E+02    0.31219E-02   -0.22939E-02  2160   0.223E+00    0.106E+00
DAV:   5    -0.345339395980E+02    0.11659E-02   -0.20153E-03  2280   0.487E-01    0.777E-01
DAV:   6    -0.345332601725E+02    0.67943E-03   -0.33769E-04  2184   0.177E-01    0.577E-01
DAV:   7    -0.345329192774E+02    0.34090E-03   -0.11446E-04  1848   0.107E-01    0.429E-01
DAV:   8    -0.345327341393E+02    0.18514E-03   -0.45515E-05  1164   0.669E-02    0.319E-01
DAV:   9    -0.345326299329E+02    0.10421E-03   -0.33073E-05  1116   0.565E-02    0.237E-01
DAV:  10    -0.345325712164E+02    0.58716E-04   -0.29494E-05  1176   0.556E-02    0.171E-01
DAV:  11    -0.345325379220E+02    0.33294E-04   -0.17789E-05  1008   0.429E-02    0.126E-01
DAV:  12    -0.345325185455E+02    0.19377E-04   -0.11054E-05  1008   0.458E-02    0.923E-02
DAV:  13    -0.345325073334E+02    0.11212E-04   -0.10501E-05  1008   0.353E-02    0.675E-02
DAV:  14    -0.345325008620E+02    0.64714E-05   -0.72009E-06  1008   0.410E-02    0.489E-02
DAV:  15    -0.345324971270E+02    0.37350E-05   -0.57746E-06   972   0.290E-02    0.353E-02
DAV:  16    -0.345324949790E+02    0.21480E-05   -0.44866E-06   936   0.302E-02    0.252E-02
DAV:  17    -0.345324936939E+02    0.12851E-05   -0.32460E-06   936   0.262E-02
   1 F= -.34532494E+02 E0= -.34532494E+02  d E =-.105688E-13
```

The levels in eV are:

| Carriers | Functional | At the edge | +axis 1 | +axis 2 | +axis 3 | −axis 1 | −axis 2 | −axis 3 |
| --- | --- | --- | --- | --- | --- | --- | --- | --- |
| holes | r²SCAN | 2.82345 | 2.78945 | 2.78935 | 2.82250 | 2.78945 | 2.78935 | 2.82250 |
| holes | HSE06 | 2.57040 | 2.53495 | 2.53495 | 2.56940 | 2.53495 | 2.53495 | 2.56940 |
| electrons | r²SCAN | 3.86730 | 3.91490 | 3.91490 | 3.90030 | 3.91490 | 3.91490 | 3.90030 |
| electrons | HSE06 | 3.95780 | 4.00470 | 4.00470 | 3.99320 | 4.00470 | 4.00470 | 3.99320 |

A rise is the mean of the two sides' distances from the edge, and a mass is 3.81 eV Å² × (0.04 Å⁻¹)² over it.

| Carriers | Along | Rise in r²SCAN (meV) | Rise in HSE06 (meV) | Mass in r²SCAN | Mass in HSE06 |
| --- | --- | --- | --- | --- | --- |
| holes | [1 −2 0] | 34.00 | 35.45 | 0.18 | 0.17 |
| holes | (−0.71, −0.71, 0.00) | 34.10 | 35.45 | 0.18 | 0.17 |
| holes | [0 0 1] | 0.95 | 1.00 | 6.4 | 6.1 |
| electrons | (−0.71, −0.71, 0.00) | 47.60 | 46.90 | 0.13 | 0.13 |
| electrons | [−1 2 0] | 47.60 | 46.90 | 0.13 | 0.13 |
| electrons | [0 0 1] | 33.00 | 35.40 | 0.18 | 0.17 |

At the edges HSE06 makes the holes 0.96 times as heavy and the electrons 0.99 times as heavy as r²SCAN does. The mobilities rest on r²SCAN's masses, and where polar phonons rule they go about as the mass to the power −3/2.

### Polarons

A carrier in a polar crystal polarises the ions round it, and drags that cloud along. The coupling comes from the gap between the electronic permittivity ε∞ and the static one ε₀, which were calculated with the infrared response:

```
    8.325     0.000     0.000
    0.000     8.325     0.000
    0.000     0.000     5.808
```

```
   13.438     0.000     0.000
    0.000    13.438     0.000
    0.000     0.000    10.509
```

For long waves along x, y and z the longitudinal modes are the zeros of ε(ω), and each contributes a part of 1/ε∞ − 1/ε₀, here divided by three for the mean over the directions. The strongest are:

| Wave along | Energy (meV) | Frequency (THz) | Part of 1/ε∞ − 1/ε₀ |
| --- | --- | --- | --- |
| z | 28.5 | 6.90 | 0.0140 |
| x | 22.8 | 5.51 | 0.0100 |
| y | 22.8 | 5.51 | 0.0100 |
| z | 25.4 | 6.15 | 0.0076 |
| x | 37.1 | 8.96 | 0.0051 |
| y | 37.1 | 8.96 | 0.0051 |
| z | 9.3 | 2.25 | 0.0034 |
| z | 18.5 | 4.48 | 0.0007 |

All of them add up to 0.0561. They are replaced by the one phonon that a slow carrier would absorb as often, which is 24.6 meV at 300 K.

For holes, with their conductivity mass at 300 K, Fröhlich's coupling is α = (1/ε∞ − 1/ε₀) √(m Ry/ħω) = 0.0561 × √(0.337 × 13.606/0.0246) = 0.77. Feynman's model ties the carrier by a spring to a second particle that stands for the cloud, and chooses its two frequencies v and w, in units of ω, to make the energy least. At 0 K they are 3.08 and 2.90, which binds the polaron by 19.0 meV. At 300 K the free energy is least for 7.41 and 6.87. The length √(ħ/mω) is 30.3 Å, so the radius is 30.3 × √(3v/(2(v² − w²))) = 36 Å. That spans many atoms, so the continuum applies. The mass rises by a factor of about (v/w)² = 1.16, and Hellwarth and Biaggio's formula gives a mobility of 130 cm²/(V s).

For electrons, with their conductivity mass at 300 K, Fröhlich's coupling is α = (1/ε∞ − 1/ε₀) √(m Ry/ħω) = 0.0561 × √(0.152 × 13.606/0.0246) = 0.51. Feynman's model ties the carrier by a spring to a second particle that stands for the cloud, and chooses its two frequencies v and w, in units of ω, to make the energy least. At 0 K they are 3.05 and 2.94, which binds the polaron by 12.7 meV. At 300 K the free energy is least for 7.30 and 6.94. The length √(ħ/mω) is 45.1 Å, so the radius is 45.1 × √(3v/(2(v² − w²))) = 66 Å. That spans many atoms, so the continuum applies. The mass rises by a factor of about (v/w)² = 1.11, and Hellwarth and Biaggio's formula gives a mobility of 440 cm²/(V s).

| Carriers | T (K) | Phonon (meV) | α | v | w | Radius (Å) | Mobility (cm²/(V s)) |
| --- | --- | --- | --- | --- | --- | --- | --- |
| holes | 300 | 24.6 | 0.77 | 7.41 | 6.87 | 36 | 130 |
| holes | 600 | 24.7 | 0.76 | 14.16 | 13.40 | 30 | 82 |
| holes | 900 | 24.7 | 0.76 | 21.00 | 20.07 | 28 | 65 |
| electrons | 300 | 24.6 | 0.51 | 7.30 | 6.94 | 66 | 440 |
| electrons | 600 | 24.7 | 0.51 | 14.00 | 13.50 | 55 | 280 |
| electrons | 900 | 24.7 | 0.51 | 20.81 | 20.19 | 50 | 220 |

The model takes one round, parabolic band, with its mass at 300 K in every row, and one phonon, and leaves out the short-range pull of the lattice, which can trap a carrier even where the radius is large.

### Deformation potentials

A sound wave scatters a carrier by moving its level. So the cell was stretched and sheared by ±1% in each of the six ways, which takes 9 distinct runs, and every level was followed on a 9×9×2 mesh, without spin–orbit coupling. The atoms shift with each strain, as they would in a sound wave, by the linear response of the potential PET-MAD, at most 0.016 Å here. Without rVV10 the cell isn't quite at rest, so a strain can lower the energy. A periodic cell has no vacuum to measure from, so levels are measured from the mean electrostatic potential at the atoms' cores. The table has the highest valence and lowest conduction levels on that mesh.

For the unstrained cell VASP printed:

```
       N       E                     dE             d eps       ncg     rms          rms(c)
DAV:   1    -0.107837151839E+03   -0.10784E+03   -0.24687E+00 15912   0.164E+01    0.181E+00
DAV:   2    -0.107750709723E+03    0.86442E-01   -0.50355E-01 16136   0.136E+01    0.609E-01
DAV:   3    -0.107746205724E+03    0.45040E-02   -0.47863E-02 16912   0.499E+00    0.274E-01
DAV:   4    -0.107745914291E+03    0.29143E-03   -0.15474E-02 18536   0.255E+00    0.112E-01
DAV:   5    -0.107745883582E+03    0.30709E-04   -0.18839E-03 17136   0.109E+00    0.720E-02
DAV:   6    -0.107745627759E+03    0.25582E-03   -0.47116E-04 17304   0.370E-01    0.158E-02
DAV:   7    -0.107745562305E+03    0.65454E-04   -0.13178E-04 10744   0.338E-01    0.868E-03
DAV:   8    -0.107745534171E+03    0.28134E-04   -0.25634E-05  7472   0.150E-01    0.397E-03
DAV:   9    -0.107745529006E+03    0.51646E-05   -0.92343E-06  7000   0.768E-02    0.991E-04
DAV:  10    -0.107745525989E+03    0.30171E-05   -0.60131E-06  6984   0.277E-02    0.137E-03
DAV:  11    -0.107745525012E+03    0.97744E-06   -0.32397E-06  6907   0.435E-02
   1 F= -.10774553E+03 E0= -.10774553E+03  d E =-.544891E-31
```

Its potentials at the cores, in eV, are Na −51.6438, Na −51.6438, Zn −71.2385, Zn −71.2385, Zn −71.2519, Zn −71.2519, As −37.9672, As −37.9672, Se −59.4146 and Se −59.4146. A shift in the table is the change in a level less the change in their mean.

| Strain | Energy change (meV) | Core potential (eV) | Valence top (eV) | Conduction bottom (eV) | Top's shift (meV) | Bottom's shift (meV) |
| --- | --- | --- | --- | --- | --- | --- |
| none | 0.0 | −58.3032 | 2.8220 | 3.8668 | 0.0 | 0.0 |
| +xx | −1.3 | −58.3717 | 2.7608 | 3.7371 | +7.3 | −61.2 |
| −xx | 18.7 | −58.2334 | 2.9651 | 3.9973 | +73.3 | +60.8 |
| +yy | −1.2 | −58.3717 | 2.7622 | 3.7370 | +8.7 | −61.3 |
| −yy | 18.3 | −58.2334 | 2.9636 | 3.9974 | +71.8 | +60.8 |
| +zz | −7.4 | −58.3701 | 2.7711 | 3.7789 | +16.0 | −21.0 |
| −zz | 15.8 | −58.2347 | 2.8751 | 3.9553 | −15.4 | +20.0 |
| +yz | 1.4 | −58.3030 | 2.8221 | 3.8668 | −0.1 | −0.2 |
| +xz | 1.4 | −58.3030 | 2.8221 | 3.8668 | −0.1 | −0.2 |
| +xy | 2.8 | −58.3030 | 2.8617 | 3.8666 | +39.5 | −0.4 |

A deformation potential is the size of a level's shift over the strain, averaged over both signs. AMSET takes each level's own. To sum them up, each level counts by exp(−ΔE/30 meV), where ΔE is its distance from the edge. These levels have 100% of the weight at the holes' edge, with their potentials in eV:

| Level | k | ΔE (meV) | Weight | xx | yy | zz | yz | xz | xy |
| --- | --- | --- | --- | --- | --- | --- | --- | --- | --- |
| V2 | (0, 0, 0) | 0 | 0.233 | 3.34 | 3.20 | 1.57 | 0.02 | 0.03 | 0.51 |
| V1 | (0, 0, 0) | 0 | 0.233 | 4.03 | 4.03 | 1.57 | 0.01 | 0.01 | 3.95 |
| V4 | (0, 0, 0.5) | 23 | 0.108 | 3.96 | 3.96 | 1.79 | 0.03 | 0.03 | 4.03 |
| V3 | (0, 0, 0.5) | 23 | 0.108 | 3.94 | 3.94 | 1.79 | 0.02 | 0.03 | 4.03 |
| V2 | (0, 0, 0.5) | 23 | 0.108 | 4.09 | 4.08 | 1.78 | 0.00 | 0.00 | 4.00 |
| V1 | (0, 0, 0.5) | 23 | 0.108 | 4.12 | 4.11 | 1.79 | 0.00 | 0.00 | 4.04 |
| V4 | (0, 0, 0) | 46 | 0.050 | 4.03 | 4.03 | 2.01 | 0.01 | 0.02 | 4.10 |
| V3 | (0, 0, 0) | 46 | 0.050 | 2.98 | 3.11 | 2.00 | 0.01 | 0.01 | 0.66 |

The mean over all the levels is:

```
    3.81     3.02     0.02
    3.02     3.79     0.01
    0.02     0.01     1.71
```

These levels have 100% of the weight at the electrons' edge, with their potentials in eV:

| Level | k | ΔE (meV) | Weight | xx | yy | zz | yz | xz | xy |
| --- | --- | --- | --- | --- | --- | --- | --- | --- | --- |
| C1 | (0, 0, 0) | 0 | 1.000 | 6.10 | 6.11 | 2.05 | 0.02 | 0.02 | 0.04 |

### The undoped crystal, and its dopants

A band holds carriers as N = 2(m kT/2πħ²)^(3/2) levels at its edge would, with m the density-of-states mass above. Heat then excites nᵢ = √(N_c N_v) exp(−E_g/2kT) of each kind. The gap is 0.957 + 0.722 = 1.679 eV, with the correction from the dielectric-dependent hybrid of r²SCAN, and is kept at its value for atoms at rest. Hybrids differ in how much exact exchange they mix in, and so in the gap. In the check of the masses above, HSE06 widens it by 1.387 − 1.044 = 0.343 eV. That would multiply nᵢ at 300 K by exp((0.722 − 0.343) eV/2kT), which is about 1500, and shows how uncertain nᵢ is.

| T (K) | N_c (per cm³) | N_v (per cm³) | E_g/2kT | nᵢ (per cm³) | Fermi level above the valence top (eV) |
| --- | --- | --- | --- | --- | --- |
| 300 | 1.40×10¹⁸ | 1.29×10¹⁹ | 32.48 | 33200 | 0.868 |
| 600 | 4.29×10¹⁸ | 4.72×10¹⁹ | 16.24 | 1.26×10¹² | 0.902 |
| 900 | 8.64×10¹⁸ | 9.99×10¹⁹ | 10.83 | 5.84×10¹⁴ | 0.935 |

A singly charged acceptor that kept the band's shape would hold one of its holes as a hydrogen atom does. With the mean static permittivity of 12.46, it is bound by 13.606 eV × 0.337/12.46² = 29.5 meV, at a radius of 0.529 Å × 12.46/0.337 = 20 Å. The band is far from round, and a carrier that can't spread along one axis is bound more tightly, so this is rough.

A singly charged donor that kept the band's shape would hold one of its electrons as a hydrogen atom does. With the mean static permittivity of 12.46, it is bound by 13.606 eV × 0.152/12.46² = 13.3 meV, at a radius of 0.529 Å × 12.46/0.152 = 43 Å.

Doping fills the band, which moves the absorption edge up once the Fermi level is inside it, and the free carriers reflect light below their plasma energy ħ√((σ/τ)/(ε_vac ε∞)), where ε_vac is the vacuum's permittivity. Carriers with a mass over 3 are left out. With a mean ε∞ of 7.49, at 300 K:

| Carriers | Per cm³ | Fermi level into the band (eV) | Mean σ/τ (10¹⁶ S/(m s)) | Plasma energy (eV) |
| --- | --- | --- | --- | --- |
| holes | 10¹⁸ | −0.065 | 8.32 | 0.0233 |
| holes | 10¹⁹ | −0.001 | 78.7 | 0.0717 |
| holes | 10²⁰ | +0.096 | 553 | 0.190 |
| holes | 10²¹ | +0.366 | 4700 | 0.554 |
| electrons | 10¹⁸ | −0.002 | 18.3 | 0.0346 |
| electrons | 10¹⁹ | +0.104 | 168 | 0.105 |
| electrons | 10²⁰ | +0.411 | 1200 | 0.281 |

### The Hall effect

With one kind of carrier alone, a Hall measurement gives n/r in place of the carriers' density n. With one time between collisions, the factor r is 1 for a single parabolic band, and departs from it where bands are warped or where light and heavy carriers conduct together. The sums were taken on a mesh of 147×147×33. For each carrier, S is the sum of v²(−∂f/∂E) along an axis, in 1/mₑ, and A is that of the slopes times the band's curvature in the plane of two axes, in 1/mₑ². For a field along axis 3, r₃ = A₁₂/(S₁S₂), and likewise for the others. None is given where the carriers would have to move along an axis with a mass over 3, since they would hop. A time that changes with energy would raise r.

For holes, axes 1, 2 and 3 lie along [−1 0 0], [1 2 0] and [0 0 1].

| T (K) | Per cm³ | S₁ | S₂ | S₃ | A₂₃ | A₁₃ | A₁₂ | r₃ |
| --- | --- | --- | --- | --- | --- | --- | --- | --- |
| 300 | 10¹⁷ | 4.424 | 4.424 | 0.06933 | 0.3195 | 0.3195 | 21.56 | 1.10 |
| 300 | 10¹⁹ | 4.163 | 4.163 | 0.06141 | 0.2565 | 0.2565 | 19.09 | 1.10 |
| 300 | 10²⁰ | 2.929 | 2.929 | 0.03346 | 0.06513 | 0.06513 | 9.515 | 1.11 |
| 600 | 10¹⁷ | 3.147 | 3.147 | 0.03955 | 0.1208 | 0.1208 | 12.06 | 1.22 |
| 600 | 10¹⁹ | 3.078 | 3.078 | 0.03795 | 0.1103 | 0.1103 | 11.55 | 1.22 |
| 600 | 10²⁰ | 2.656 | 2.656 | 0.02945 | 0.06111 | 0.06111 | 8.839 | 1.25 |
| 900 | 10¹⁷ | 2.723 | 2.723 | 0.02930 | 0.07070 | 0.07070 | 9.837 | 1.33 |
| 900 | 10¹⁹ | 2.699 | 2.699 | 0.02876 | 0.06779 | 0.06779 | 9.697 | 1.33 |
| 900 | 10²⁰ | 2.544 | 2.544 | 0.02515 | 0.05059 | 0.05059 | 8.896 | 1.37 |

For electrons, axes 1, 2 and 3 lie along [−1 2 0], (0.71, 0.71, 0.00) and [0 0 1].

| T (K) | Per cm³ | S₁ | S₂ | S₃ | A₂₃ | A₁₃ | A₁₂ | r₁ | r₂ | r₃ |
| --- | --- | --- | --- | --- | --- | --- | --- | --- | --- | --- |
| 300 | 10¹⁷ | 7.327 | 7.327 | 5.099 | 37.47 | 37.47 | 53.97 | 1.00 | 1.00 | 1.01 |
| 300 | 10¹⁹ | 6.602 | 6.602 | 4.677 | 30.92 | 30.92 | 43.81 | 1.00 | 1.00 | 1.01 |
| 300 | 10²⁰ | 4.702 | 4.702 | 3.420 | 15.98 | 15.98 | 22.30 | 0.99 | 0.99 | 1.01 |
| 600 | 10¹⁷ | 6.638 | 6.638 | 4.662 | 31.24 | 31.24 | 44.69 | 1.01 | 1.01 | 1.01 |
| 600 | 10¹⁹ | 6.202 | 6.202 | 4.371 | 27.32 | 27.32 | 39.01 | 1.01 | 1.01 | 1.01 |
| 600 | 10²⁰ | 4.592 | 4.592 | 3.341 | 15.32 | 15.32 | 21.52 | 1.00 | 1.00 | 1.02 |
| 900 | 10¹⁷ | 6.031 | 6.031 | 4.251 | 26.18 | 26.18 | 37.46 | 1.02 | 1.02 | 1.03 |
| 900 | 10¹⁹ | 5.733 | 5.733 | 4.048 | 23.68 | 23.68 | 33.90 | 1.02 | 1.02 | 1.03 |

### Limits

A mass's error bar is its largest change when a tenth of the k-points is left out of the fit. That covers the sampling alone, and not the functional or the model. Along [0 0 1] the holes' mass is over 3, so their motion that way would be by hopping, and band transport's values along it aren't to be believed. No Boltzmann mobility is given. It would need the elastic constants of this cell from DFT. Whether the crystal can be doped is a question for its defects.

## Thermoelectric transport in NaZn2AsSe (S233)

The bands are VASP's, in r²SCAN, with a Hubbard U where the polymorph has one.

The values are those of state S233, which stands for the polymorph. The bands, and any rates of scattering, are those of the calculation of the carriers.

### From the bands alone

The Seebeck coefficient S is the mean entropy that a carrier takes with it, over its charge. It depends on how the time between collisions changes with energy, and not on its size, so with few carriers, all of one kind, the bands nearly settle it. Rigid bands are filled to each doping. Two simple models show how much it hangs on the scattering: one time for all carriers, and a rate in proportion to the density of states, as sound waves give. σ/τ is the conductivity for each second of that one time. A mean S is tr(σS)/tr σ, in which each direction counts by its conductivity, so off-diagonal terms can put it outside the three entries shown. The second model's rate can turn the sign of S, which is that model's doing and no prediction. Where heat excites about as many carriers as the doping gives, electrons and holes cancel in S, which then hangs on the gap and on the ratio of their times.

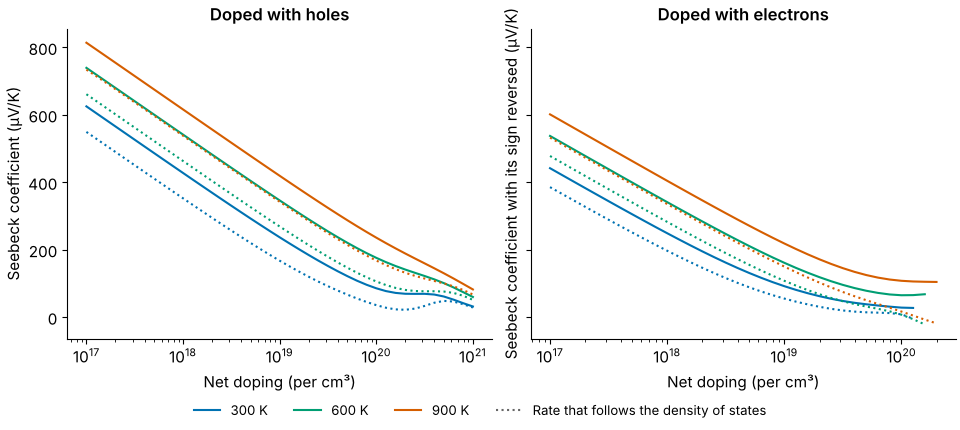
The Seebeck coefficient of NaZn2AsSe (S233) from its bands alone, for grains side by side. Solid lines give every carrier the same time between collisions, and dotted ones a rate of scattering in proportion to the density of states.

With holes, BoltzTraP2's sums give the following, with S in μV/K:

| T (K) | Net doping per cm³ | Fermi level into the band (eV) | S xx | S yy | S zz | Mean S | Mean S in the second model | σ/τ (S/(m s)) |
| --- | --- | --- | --- | --- | --- | --- | --- | --- |
| 300 | 10¹⁷ | −0.125 | +625 | +625 | +597 | +625 | +549 | 8.37×10¹⁵ |
| 300 | 3×10¹⁷ | −0.097 | +531 | +531 | +502 | +531 | +455 | 2.51×10¹⁶ |
| 300 | 10¹⁸ | −0.065 | +428 | +428 | +399 | +428 | +353 | 8.32×10¹⁶ |
| 300 | 3×10¹⁸ | −0.036 | +335 | +335 | +306 | +335 | +261 | 2.46×10¹⁷ |
| 300 | 10¹⁹ | −0.001 | +237 | +237 | +209 | +237 | +168 | 7.87×10¹⁷ |
| 300 | 3×10¹⁹ | +0.037 | +156 | +156 | +131 | +155 | +95 | 2.14×10¹⁸ |
| 300 | 10²⁰ | +0.096 | +86 | +86 | +80 | +86 | +36 | 5.53×10¹⁸ |
| 300 | 3×10²⁰ | +0.183 | +69 | +69 | +54 | +69 | +31 | 1.26×10¹⁹ |
| 300 | 10²¹ | +0.366 | +32 | +32 | +18 | +32 | +29 | 4.70×10¹⁹ |
| 600 | 10¹⁷ | −0.318 | +740 | +740 | +711 | +740 | +661 | 5.95×10¹⁵ |
| 600 | 3×10¹⁷ | −0.261 | +645 | +645 | +616 | +645 | +567 | 1.78×10¹⁶ |
| 600 | 10¹⁸ | −0.199 | +542 | +542 | +513 | +542 | +463 | 5.94×10¹⁶ |
| 600 | 3×10¹⁸ | −0.142 | +448 | +448 | +419 | +448 | +370 | 1.77×10¹⁷ |
| 600 | 10¹⁹ | −0.077 | +347 | +347 | +318 | +346 | +269 | 5.82×10¹⁷ |
| 600 | 3×10¹⁹ | −0.015 | +259 | +259 | +232 | +259 | +183 | 1.68×10¹⁸ |
| 600 | 10²⁰ | +0.066 | +176 | +176 | +151 | +176 | +106 | 5.02×10¹⁸ |
| 600 | 3×10²⁰ | +0.167 | +125 | +125 | +91 | +124 | +77 | 1.34×10¹⁹ |
| 600 | 10²¹ | +0.363 | +60 | +60 | +36 | +60 | +51 | 4.64×10¹⁹ |
| 900 | 10¹⁷ | −0.536 | +814 | +814 | +768 | +814 | +734 | 5.14×10¹⁵ |
| 900 | 3×10¹⁷ | −0.450 | +720 | +720 | +682 | +720 | +642 | 1.54×10¹⁶ |
| 900 | 10¹⁸ | −0.357 | +616 | +616 | +579 | +616 | +538 | 5.14×10¹⁶ |
| 900 | 3×10¹⁸ | −0.271 | +522 | +522 | +485 | +522 | +444 | 1.54×10¹⁷ |
| 900 | 10¹⁹ | −0.176 | +420 | +420 | +383 | +419 | +342 | 5.10×10¹⁷ |
| 900 | 3×10¹⁹ | −0.087 | +329 | +329 | +292 | +328 | +253 | 1.51×10¹⁸ |
| 900 | 10²⁰ | +0.021 | +236 | +236 | +200 | +236 | +168 | 4.80×10¹⁸ |
| 900 | 3×10²⁰ | +0.143 | +163 | +163 | +127 | +163 | +116 | 1.37×10¹⁹ |
| 900 | 10²¹ | +0.357 | +82 | +82 | +72 | +82 | +67 | 4.56×10¹⁹ |

With four different tenths of the k-points left out of the fit, the mean S at 300 K and 10¹⁹ holes per cm³ is +237.5, +241.4, +237.0 and +237.5.

With electrons, BoltzTraP2's sums give the following, with S in μV/K:

| T (K) | Net doping per cm³ | Fermi level into the band (eV) | S xx | S yy | S zz | Mean S | Mean S in the second model | σ/τ (S/(m s)) |
| --- | --- | --- | --- | --- | --- | --- | --- | --- |
| 300 | 10¹⁷ | −0.067 | −441 | −441 | −443 | −442 | −386 | 1.86×10¹⁶ |
| 300 | 3×10¹⁷ | −0.038 | −348 | −348 | −350 | −348 | −293 | 5.55×10¹⁶ |
| 300 | 10¹⁸ | −0.002 | −249 | −249 | −250 | −249 | −197 | 1.83×10¹⁷ |
| 300 | 3×10¹⁸ | +0.038 | −165 | −165 | −166 | −166 | −119 | 5.38×10¹⁷ |
| 300 | 10¹⁹ | +0.104 | −92 | −92 | −92 | −92 | −55 | 1.68×10¹⁸ |
| 300 | 3×10¹⁹ | +0.210 | −50 | −50 | −48 | −49 | −21 | 4.43×10¹⁸ |
| 300 | 10²⁰ | +0.411 | −27 | −27 | −31 | −28 | −8 | 1.20×10¹⁹ |
| 600 | 10¹⁷ | −0.194 | −537 | −537 | −538 | −538 | −478 | 1.69×10¹⁶ |
| 600 | 3×10¹⁷ | −0.136 | −443 | −443 | −444 | −443 | −384 | 5.05×10¹⁶ |
| 600 | 10¹⁸ | −0.071 | −341 | −341 | −342 | −341 | −283 | 1.67×10¹⁷ |
| 600 | 3×10¹⁸ | −0.007 | −251 | −251 | −251 | −251 | −194 | 4.95×10¹⁷ |
| 600 | 10¹⁹ | +0.080 | −161 | −161 | −161 | −161 | −108 | 1.58×10¹⁸ |
| 600 | 3×10¹⁹ | +0.195 | −98 | −98 | −98 | −98 | −49 | 4.27×10¹⁸ |
| 600 | 10²⁰ | +0.394 | −64 | −64 | −69 | −65 | −8 | 1.18×10¹⁹ |
| 900 | 10¹⁷ | −0.345 | −601 | −601 | −603 | −602 | −533 | 1.53×10¹⁶ |
| 900 | 3×10¹⁷ | −0.260 | −507 | −507 | −508 | −507 | −438 | 4.59×10¹⁶ |
| 900 | 10¹⁸ | −0.164 | −404 | −404 | −406 | −405 | −336 | 1.53×10¹⁷ |
| 900 | 3×10¹⁸ | −0.074 | −312 | −312 | −314 | −313 | −244 | 4.53×10¹⁷ |
| 900 | 10¹⁹ | +0.038 | −218 | −218 | −220 | −219 | −150 | 1.46×10¹⁸ |
| 900 | 3×10¹⁹ | +0.167 | −147 | −147 | −151 | −148 | −78 | 4.03×10¹⁸ |
| 900 | 10²⁰ | +0.361 | −106 | −106 | −112 | −108 | −17 | 1.12×10¹⁹ |

With four different tenths of the k-points left out of the fit, the mean S at 300 K and 10¹⁹ electrons per cm³ is −90.6, −91.0, −92.0 and −91.8.

### Limits

The error bar on a Seebeck coefficient from the bands alone is its largest change when a tenth of the k-points is left out of the fit. That covers the sampling alone, and not the functional or the model. At the edges HSE06 makes the holes 0.96 times as heavy and the electrons 0.99 times as heavy as r²SCAN does. The mobilities rest on r²SCAN's masses, and where polar phonons rule they go about as the mass to the power −3/2. Along [0 0 1] the holes' mass is over 3, so their motion that way would be by hopping, and band transport's values along it aren't to be believed. No power factor is given. It would need the elastic constants of this cell from DFT. The bands are taken as rigid, and as they are at 0 K. Whether the crystal can be doped so far, or survives these temperatures, isn't decided here.
